# Simulated properties of K4TlSb6AuO18, polymorph F1 (part 6 of 6)

The nominal charges in K4TlSb6AuO18 are K +1, Tl +1, Sb +5, Au +1 and O -2. A structure search gave the polymorphs and their orderings their names. “The learned potential” is the interatomic potential of that search. PET-MAD and PET-OMat are open learned potentials, and are named wherever they're used. These logs supplement a report on the compound, whose other calculations supply the inputs that aren't derived here.

F1-14, an ordering of polymorph F1, as relaxed in r²SCAN+rVV10 with no U, in fractional coordinates:
P1; a 9.286, b 9.311, c 12.729, α 84.0, β 77.0, γ 60.2
K 0.038 0.319 0.462
K 0.674 0.331 0.536
K 0.007 0.660 0.539
K 0.181 0.311 0.029
K 0.361 0.665 0.461
K 0.347 0.993 0.536
K 0.664 0.110 0.005
K 0.702 0.995 0.462
Tl 0.566 0.522 0.018
Tl 0.871 0.677 0.960
Sb 0.430 0.326 0.264
Sb 0.945 0.001 0.739
Sb 0.767 0.327 0.254
Sb 0.608 0.002 0.745
Sb 0.765 0.659 0.258
Sb 0.278 0.329 0.742
Sb 0.100 0.654 0.252
Sb 0.947 0.328 0.747
Sb 0.096 0.997 0.253
Sb 0.615 0.658 0.736
Sb 0.440 0.991 0.253
Sb 0.281 0.658 0.746
Au 0.090 0.868 0.997
Au 0.413 0.890 0.995
O 0.124 0.870 0.834
O 0.838 0.202 0.832
O 0.791 0.920 0.830
O 0.870 0.127 0.347
O 0.806 0.458 0.349
O 0.539 0.394 0.353
O 0.047 0.128 0.651
O 0.108 0.794 0.655
O 0.773 0.063 0.649
O 0.716 0.531 0.167
O 0.000 0.197 0.165
O 0.660 0.252 0.170
O 0.454 0.203 0.836
O 0.174 0.535 0.834
O 0.121 0.259 0.836
O 0.199 0.464 0.352
O 0.137 0.794 0.339
O 0.871 0.731 0.347
O 0.374 0.462 0.651
O 0.441 0.127 0.651
O 0.107 0.395 0.651
O 0.051 0.863 0.159
O 0.333 0.524 0.169
O 0.999 0.575 0.167
O 0.790 0.542 0.828
O 0.505 0.868 0.834
O 0.461 0.584 0.829
O 0.534 0.794 0.347
O 0.468 0.125 0.353
O 0.210 0.054 0.341
O 0.702 0.801 0.653
O 0.780 0.457 0.648
O 0.439 0.729 0.648
O 0.387 0.197 0.168
O 0.670 0.863 0.166
O 0.334 0.916 0.158
K has 6 O at 2.56–3.06 Å; Tl has 5 O at 2.54–3.00 Å; Sb has 6 O at 1.97–2.08 Å; Au has 2 O at 2.02–2.04 Å.
By those neighbours, the K polyhedra share edges with one another and form isolated groups and sheets; the Tl polyhedra share corners with one another and form isolated groups; the Sb polyhedra share edges with one another and form sheets; no two Au share an anion. All the bonds between cations and anions together form a three-dimensional network.

A calculation below may use another cell or other axes, or relax the structure again.

## Dopants and hydrogen in polymorph F1 of K₄TlSb₆AuO₁₈

### The set-up

A dopant is useful if it takes a site as an ion of another charge, and leaves its spare electron or hole in a band. For each of the crystal's ions, the ion of one charge more or less that is nearest to it in tabulated radius, from a list of common dopants, was tried where one was near enough. Hydrogen, which gets into most crystals, was put between the sites.

The supercell of 60 atoms, the settings of VASP's r²SCAN+rVV10, the formation energy and the crystal's chemical potentials are those of the native point defects. There the perfect cell's energy was −864.1712 eV, and HSE06's band edges gave E_v = 1.845 eV and a gap of 3.04 eV.

### The dopants' chemical potentials

Each dopant is as rich as it can be without forming its pure element, or one of a few of its binaries with the crystal's elements. Unlike the crystal's own competing phases, these keep their calculated energies. Its other compounds weren't calculated, and any that form first would raise its formation energy, so these values favour dissolving it. The transition levels don't depend on that. A substitute was tried ionised and neutral, and with one more carrier if the neutral one kept its first, since two carriers together can be cheaper than one.

VASP's last line for each pure dopant is this, with the cell that it's for.

```
Ti3     1 F= -.38146896E+02 E0= -.38141711E+02  d E =-.103708E-01
Ba2     1 F= -.52395586E+02 E0= -.52390781E+02  d E =-.961062E-02
W1      1 F= -.51384780E+02 E0= -.51384400E+02  d E =-.758999E-03
N8      1 F= -.71353963E+02 E0= -.71353963E+02  d E =-.110970E-37
F4      1 F= -.11426469E+02 E0= -.11426469E+02  d E =-.148604E-58
H2      1 F= -.68199768E+01 E0= -.68199768E+01  d E =-.303716E-40
```

So for each atom they have −12.7139 eV for Ti, −26.1954 eV for Ba, −51.3844 eV for W, −8.9192 eV for N, −2.8566 eV for F and −3.4100 eV for H.

For the binaries it printed these.

```
Ti2O4       1 F= -.68487435E+02 E0= -.68487435E+02  d E =-.803942E-52
Ti6O10      1 F= -.18584484E+03 E0= -.18582203E+03  d E =-.456077E-01  mag=     3.4111
Ti4O6       1 F= -.11733633E+03 E0= -.11733001E+03  d E =-.126399E-01
Ba1O1       1 F= -.37453934E+02 E0= -.37453934E+02  d E =-.368773E-23
Ba1O2       1 F= -.43996353E+02 E0= -.43996353E+02  d E =-.611384E-14
W4O12       1 F= -.31034371E+03 E0= -.31034371E+03  d E =-.831837E-52
W4O8        1 F= -.27681907E+03 E0= -.27681461E+03  d E =-.892640E-02
K2N6        1 F= -.66963519E+02 E0= -.66963519E+02  d E =-.483093E-30
K1F1        1 F= -.14387787E+02 E0= -.14387787E+02  d E =-.769100E-11
K4F12       1 F= -.82069831E+02 E0= -.82069831E+02  d E =-.781437E-22
Tl2F2       1 F= -.11882166E+03 E0= -.11882166E+03  d E =-.454561E-11
F12Tl4      1 F= -.27775255E+03 E0= -.27775255E+03  d E =-.247766E-13
F5Sb1       1 F= -.54235499E+02 E0= -.54235499E+02  d E =-.978817E-12
F6Sb2       1 F= -.88179464E+02 E0= -.88179464E+02  d E =-.238884E-38
Au4F4       1 F= -.21871922E+03 E0= -.21871791E+03  d E =-.261828E-02
K1H1        1 F= -.97213915E+01 E0= -.97213915E+01  d E =-.415489E-13
H8O4        1 F= -.62948290E+02 E0= -.62948290E+02  d E =-.252771E-42
```

A binary D_m X_n with a formation energy ΔH from the pure elements allows at most Δμ(D) = (ΔH − n Δμ(X))/m.

| Binary | ΔH (eV for its formula) | Most Δμ of the dopant, fixed by the rival phases (eV) |
|---|---|---|
| TiO₂ | −10.18 | −8.62 |
| Ti₃O₅ | −26.39 | −7.50 |
| Ti₂O₃ | −16.21 | −6.94 |
| BaO | −5.58 | −4.81 |
| BaO₂ | −6.45 | −4.90 |
| WO₃ | −9.17 | −6.84 |
| WO₂ | −6.47 | −4.91 |
| KN₃ | −1.01 | 0.76 |
| KF | −5.82 | −2.52 |
| KF₃ | −6.24 | −0.98 |
| TlF | −3.74 | −2.43 |
| TlF₃ | −8.05 | −2.25 |
| SbF₅ | −14.41 | −2.14 |
| SbF₃ | −9.98 | −2.09 |
| AuF | −1.44 | −1.47 |
| KH | −0.60 | 2.70 |
| H₂O | −3.24 | −1.23 |

The lowest limit counts, and the pure element's is 0.

| Dopant | Δμ, fixed by the rival phases (eV) |
|---|---|
| Ti | −8.62, by TiO₂ |
| Ba | −4.90, by BaO₂ |
| W | −6.84, by WO₃ |
| N | 0.00, by N |
| F | −2.52, by KF |
| H | −1.23, by H₂O |

### Choosing each dopant's site

Each was first relaxed on every distinct site, neutral, in the potential PET-MAD, which returned these energies in eV. A star marks a relaxation that hadn't ended. An element's distinct sites are numbered, and so are the voids between the atoms, the widest first.

| Dopant | Sites |
|---|---|
| Ti-on-Sb substitute | Sb1 −378.766; Sb2 −378.872; Sb3 −378.665; Sb4 −378.891; Sb5 −378.590; Sb6 −378.605; Sb7 −378.788; Sb8 −378.609; Sb9 −378.962; Sb10 −378.966; Sb11 −378.810; Sb12 −378.804 |
| Ba-on-Au substitute | Au1 −376.064; Au2 −376.217 |
| W-on-Sb substitute | Sb1 −382.771; Sb2 −382.599; Sb3 −382.806; Sb4 −382.594; Sb5 −382.668; Sb6 −382.744; Sb7 −382.671; Sb8 −382.810; Sb9 −382.587; Sb10 −382.705; Sb11 −382.641; Sb12 −382.658 |
| Ba-on-K substitute | K1 −375.291; K2 −375.286; K3 −375.231; K4 −375.798; K5 −375.246; K6 −375.211; K7 −375.516; K8 −375.212 |
| N-on-O substitute | O1 −371.488; O2 −370.375; O3 −370.774; O4 −370.249; O5 −370.213; O6 −370.193; O7 −370.262; O8 −370.473; O9 −370.356; O10 −370.681; O11 −370.317; O12 −370.586; O13 −370.406; O14 −370.645; O15 −370.214; O16 −370.307; O17 −370.465; O18 −370.241; O19 −370.277; O20 −370.286; O21 −370.151; O22 −371.521; O23 −370.768; O24 −370.444; O25 −370.779; O26 −371.505; O27 −370.621; O28 −370.280; O29 −370.266; O30 −370.457; O31 −370.524; O32 −370.272; O33 −370.347; O34 −370.300; O35 −370.506; O36 −371.573 |
| F-on-O substitute | O1 −368.609; O2 −369.387; O3 −369.134; O4 −369.341; O5 −369.504; O6 −369.444; O7 −369.294; O8 −369.148; O9 −369.265; O10 −369.459; O11 −369.390; O12 −369.454; O13 −369.400; O14 −369.367; O15 −369.524; O16 −369.369; O17 −369.182; O18 −369.333; O19 −369.365; O20 −369.291; O21 −369.497; O22 −368.579; O23 −369.400; O24 −369.406; O25 −369.376; O26 −368.607; O27 −369.399; O28 −369.366; O29 −369.314; O30 −369.130; O31 −369.130; O32 −369.438; O33 −369.338; O34 −369.338; O35 −369.431; O36 −368.546 |
| H interstitial | void 1 −373.988; void 2 −372.458; void 3 −372.449; void 4 −373.998; void 5 −372.407; void 6 −375.722; void 7 −374.552*; void 8 −374.804 |

Together these 114 relaxations took 2 min of wall time on 60 CPU cores.

### The dopants, one by one

Each cell's orbitals, correction and error bar are found as for the native defects.

#### The Ti-on-Sb substitute, on site Sb10

##### Charge 0

VASP printed this energy after each step of the relaxation, in eV, and then these last iterations.

```
   1 F= -.85409925E+03 E0= -.85409925E+03  d E =-.517079E-10  mag=     0.9998
   1 F= -.85391501E+03 E0= -.85391501E+03  d E =-.853915E+03  mag=     0.9998
   2 F= -.85475252E+03 E0= -.85475252E+03  d E =-.854753E+03  mag=     1.0000
   3 F= -.85446779E+03 E0= -.85446779E+03  d E =-.854468E+03  mag=     0.9998
   4 F= -.85495962E+03 E0= -.85495962E+03  d E =-.854960E+03  mag=     1.0000
   5 F= -.85492904E+03 E0= -.85492904E+03  d E =-.854929E+03  mag=     0.9998
   6 F= -.85498747E+03 E0= -.85498747E+03  d E =-.854987E+03  mag=     0.9999
   7 F= -.85498240E+03 E0= -.85498240E+03  d E =-.854982E+03  mag=     0.9999
   8 F= -.85499143E+03 E0= -.85499143E+03  d E =-.854991E+03  mag=     0.9999
   9 F= -.85498983E+03 E0= -.85498983E+03  d E =-.854990E+03  mag=     0.9999
  10 F= -.85499248E+03 E0= -.85499248E+03  d E =-.854992E+03  mag=     1.0000
   1 F= -.85499216E+03 E0= -.85499216E+03  d E =-.123946E-39  mag=     1.0000
   1 F= -.85499264E+03 E0= -.85499264E+03  d E =-.201840E-40  mag=     1.0000

       N       E                     dE             d eps       ncg     rms          rms(c)
DAV:   1    -0.855002896657E+03   -0.85500E+03   -0.55600E-01   832   0.205E+00    0.528E-01
DAV:   2    -0.854995902203E+03    0.69945E-02   -0.32358E-02   864   0.506E-01    0.335E-01
DAV:   3    -0.854992703407E+03    0.31988E-02   -0.87279E-03   912   0.345E-01    0.139E-01
DAV:   4    -0.854992703222E+03    0.18450E-06   -0.41260E-03   912   0.172E-01    0.885E-02
DAV:   5    -0.854992638799E+03    0.64423E-04   -0.63511E-04   776   0.807E-02
   1 F= -.85499264E+03 E0= -.85499264E+03  d E =-.201840E-40  mag=     1.0000

  free  energy   TOTEN  =      -854.99263880 eV
  energy  without entropy=     -854.99263880  energy(sigma->0) =     -854.99263880
```

It started from PET-MAD's structure, with the bonds round one or two ions bent to hold the extra charge, slightly shaken. In 13 steps F fell by 0.89 eV, E0 ended at −854.9926 eV, and the largest force ended at 0.028 eV/Å. The cell's moment is 1.00 μB. The relaxation and the second sampling of k took 20 min of wall time on 16 CPU cores.

Its atoms are O 1 to 36, K 37 to 44, Ti 45, Sb 46 to 56, Au 57 to 58 and Tl 59 to 60. These are the relaxed atoms nearest to the defect, and any others that moved far or hold much spin, with the moments that VASP found in their spheres.

| Atom | From the defect (Å) | Offset x, y, z (Å) | Moved (Å) | Moment (μB) |
|---|---|---|---|---|
| Ti45 (the defect's) | 0.00 | 0.00 0.00 0.00 | 0.06 | −0.01 |
| O32 | 1.88 | 0.41 −1.55 −0.98 | 0.12 | 0.01 |
| O33 | 1.91 | −1.57 0.45 −0.99 | 0.18 | 0.04 |
| O31 | 1.92 | 1.15 1.19 −0.97 | 0.08 | 0.01 |
| O27 | 2.04 | −1.50 −0.54 1.28 | 0.12 | 0.12 |
| O25 | 2.07 | 1.17 −1.03 1.36 | 0.29 | 0.11 |
| O26 | 2.11 | 0.27 1.66 1.27 | 0.11 | 0.01 |
| Sb53 | 3.08 | 1.55 −2.65 0.25 | 0.11 | 0.00 |
| Sb56 | 3.08 | −3.08 −0.01 0.21 | 0.10 | 0.00 |
| Sb49 | 3.16 | 1.52 2.76 0.16 | 0.08 | 0.00 |
| Tl59 | 3.50 | −0.37 −0.93 3.36 | 0.20 | 0.27 |
| Au58 | 3.74 | −0.05 1.89 3.23 | 0.04 | 0.09 |
| O21 | 3.82 | 3.07 −2.06 −0.93 | 0.12 | 0.00 |
| K38 | 3.82 | −1.50 −2.53 −2.43 | 0.10 | 0.00 |

VASP's levels round the last filled one were these, in eV.

```
 spin component 1
 k-point     1 :       0.1880   -0.1470   -0.2500
  band No.  band energies     occupation
    188       1.0956      1.00000
    189       1.2168      1.00000
    190       1.4073      1.00000
    191       1.5116      1.00000
    192       1.8861      1.00000
    193       2.0997      1.00000
    194       4.7694      0.00000
    195       5.0183      0.00000
    196       5.5358      0.00000
    197       5.6509      0.00000
    198       5.7643      0.00000
    199       5.8069      0.00000
 spin component 2
 k-point     1 :       0.1880   -0.1470   -0.2500
  band No.  band energies     occupation
    187       1.0728      1.00000
    188       1.1168      1.00000
    189       1.2360      1.00000
    190       1.4201      1.00000
    191       1.5452      1.00000
    192       1.9439      1.00000
    193       2.5521      0.00000
    194       4.7966      0.00000
    195       5.0264      0.00000
    196       5.5618      0.00000
    197       5.7054      0.00000
    198       5.7742      0.00000
```

The mean potential at the atoms differs from the perfect cell's so that +0.153 eV is added to each, and the perfect cell's highest filled level, 2.232 eV, is taken away. The shares are from VASP's projections on the atoms.

| Spin | Band | Level (eV) | Filling | Atoms spanned | Largest shares |
|---|---|---|---|---|---|
| up | 193 | 0.02 | 1.00 | 9 | Tl59 26%, Au58 12%, O27 9% |
| up | 194 | 2.69 | 0.00 | 30.3 | Sb54 8%, Sb55 6%, Sb52 5% |
| down | 192 | −0.13 | 1.00 | 7.6 | Tl60 29%, Au57 13%, O25 12% |
| down | 193 | 0.47 | 0.00 | 6.7 | Tl59 32%, O27 11%, Au58 11% |

The orbital that holds the hole, or part of it, spans 6.7 atoms and lies near the valence band's edge, so the hole has gone to the band. From this start the defect doesn't localise that carrier, so this isn't counted as a charge state of its own. The carrier is taken as free, which leaves out any weaker binding.

##### Charge −1

VASP printed this energy after each step of the relaxation, in eV, and then these last iterations.

```
   1 F= -.85211425E+03 E0= -.85211425E+03  d E =-.104296E-26
   1 F= -.85198200E+03 E0= -.85198200E+03  d E =-.851982E+03
   2 F= -.85254353E+03 E0= -.85254353E+03  d E =-.852544E+03
   3 F= -.85247740E+03 E0= -.85247740E+03  d E =-.852477E+03
   4 F= -.85263369E+03 E0= -.85263369E+03  d E =-.852634E+03
   5 F= -.85261195E+03 E0= -.85261195E+03  d E =-.852612E+03
   6 F= -.85265241E+03 E0= -.85265241E+03  d E =-.852652E+03
   7 F= -.85265033E+03 E0= -.85265033E+03  d E =-.852650E+03
   8 F= -.85265485E+03 E0= -.85265485E+03  d E =-.852655E+03
   9 F= -.85265419E+03 E0= -.85265419E+03  d E =-.852654E+03
  10 F= -.85265539E+03 E0= -.85265539E+03  d E =-.852655E+03
   1 F= -.85265484E+03 E0= -.85265484E+03  d E =-.440273E-15
   1 F= -.85265515E+03 E0= -.85265515E+03  d E =-.106405E-15

       N       E                     dE             d eps       ncg     rms          rms(c)
DAV:   1    -0.852669816448E+03   -0.85267E+03   -0.65288E-01   440   0.239E+00    0.612E-01
DAV:   2    -0.852660525311E+03    0.92911E-02   -0.45920E-02   432   0.654E-01    0.364E-01
DAV:   3    -0.852655439937E+03    0.50854E-02   -0.12747E-02   472   0.463E-01    0.152E-01
DAV:   4    -0.852655340492E+03    0.99446E-04   -0.66885E-03   464   0.224E-01    0.107E-01
DAV:   5    -0.852655170268E+03    0.17022E-03   -0.14587E-03   488   0.123E-01    0.459E-02
DAV:   6    -0.852655146264E+03    0.24004E-04   -0.26801E-04   288   0.542E-02
   1 F= -.85265515E+03 E0= -.85265515E+03  d E =-.106405E-15

  free  energy   TOTEN  =      -852.65514626 eV
  energy  without entropy=     -852.65514626  energy(sigma->0) =     -852.65514626
```

At this charge every ion could keep its nominal one. It started from the perfect crystal's positions, slightly shaken. In 13 steps F fell by 0.54 eV, E0 ended at −852.6552 eV, and the largest force ended at 0.029 eV/Å. Its electrons are even in number, and this run had no unpaired spins. The relaxation and the second sampling of k took 16 min of wall time on 16 CPU cores.

Its atoms are O 1 to 36, K 37 to 44, Ti 45, Sb 46 to 56, Au 57 to 58 and Tl 59 to 60. These are the relaxed atoms nearest to the defect, and any others that moved far.

| Atom | From the defect (Å) | Offset x, y, z (Å) | Moved (Å) |
|---|---|---|---|
| Ti45 (the defect's) | 0.00 | 0.00 0.00 0.00 | 0.10 |
| O32 | 1.91 | 0.41 −1.56 −1.01 | 0.06 |
| O31 | 1.93 | 1.14 1.23 −0.97 | 0.08 |
| O33 | 1.95 | −1.57 0.48 −1.06 | 0.11 |
| O27 | 1.98 | −1.48 −0.52 1.21 | 0.10 |
| O25 | 2.02 | 1.29 −0.96 1.24 | 0.06 |
| O26 | 2.13 | 0.27 1.67 1.30 | 0.06 |
| Sb56 | 3.04 | −3.04 0.01 0.19 | 0.05 |
| Sb53 | 3.06 | 1.57 −2.62 0.23 | 0.03 |
| Sb49 | 3.16 | 1.52 2.77 0.20 | 0.03 |
| Tl59 | 3.58 | −0.36 −1.16 3.37 | 0.21 |
| Au58 | 3.76 | −0.03 1.86 3.27 | 0.04 |
| K38 | 3.80 | −1.51 −2.55 −2.38 | 0.07 |
| K39 | 3.81 | 3.02 0.07 −2.33 | 0.08 |

VASP's levels round the last filled one were these, in eV.

```
 k-point     1 :       0.1880   -0.1470   -0.2500
  band No.  band energies     occupation
    188       1.1639      2.00000
    189       1.3134      2.00000
    190       1.4539      2.00000
    191       1.5753      2.00000
    192       1.9145      2.00000
    193       2.1519      2.00000
    194       4.7197      0.00000
    195       5.0366      0.00000
    196       5.5655      0.00000
    197       5.7244      0.00000
    198       5.8218      0.00000
    199       5.8692      0.00000
```

The mean potential at the atoms differs from the perfect cell's so that +0.123 eV is added to each, and the perfect cell's highest filled level, 2.232 eV, is taken away. The shares are from VASP's projections on the atoms.

| Band | Level (eV) | Filling | Atoms spanned | Largest shares |
|---|---|---|---|---|
| 193 | 0.04 | 1.00 | 8.6 | Tl59 26%, Au58 12%, O27 12% |
| 194 | 2.61 | 0.00 | 29.2 | Sb54 9%, Sb55 6%, Sb52 5% |

VASP's potentials at the atoms were these, in eV.

```
       1 -76.5164       2 -75.5382       3 -75.9198       4 -75.8212       5 -75.6999
       6 -75.7358       7 -75.6120       8 -75.7564       9 -75.6277      10 -75.7468
      11 -75.8003      12 -75.7288      13 -75.4908      14 -75.6413      15 -75.3490
      16 -75.8252      17 -76.0557      18 -75.8131      19 -75.5326      20 -75.5561
      21 -75.3850      22 -76.7971      23 -75.8348      24 -75.7930      25 -75.1690
      26 -75.9383      27 -75.0669      28 -75.8382      29 -75.8615      30 -76.0633
      31 -75.3014      32 -75.1825      33 -75.0579      34 -75.8486      35 -75.7844
      36 -76.7505      37 -13.0864      38 -12.9554      39 -13.1720      40 -12.7238
      41 -13.0989      42 -13.0210      43 -12.8148      44 -13.0937      45 -59.2720
      46 -95.9347      47 -95.8410      48 -95.8457      49 -95.6519      50 -95.8725
      51 -95.5741      52 -96.0045      53 -95.4659      54 -96.1878      55 -96.0240
      56 -95.5777      57 -74.8531      58 -75.1064      59 -90.9647      60 -91.0601
```

The point-charge model gives +0.245 eV for the images. Beyond 4.64 Å the 32 far atoms' potentials differ from the model's by +0.125 V, with a scatter of 0.041 V. So E_corr = 0.245 − (−1)(0.125) = +0.370 eV.

E_defect − E_perfect = −852.6552 − (−864.1712) = 11.516 eV.

With the second sampling of k the same atoms gave this.

```
   1 F= -.85266145E+03 E0= -.85266145E+03  d E =-.579169E-12
```

There the difference is −852.6614 − (−864.1847) = 11.523 eV. The error bar is √(0.007² + 0.041² + 0.001²), which is rounded to 0.04 eV.

Against the pure elements, with E_F = 0, E_f = 11.516 + (0.370) + (−25.543) − (−12.714) + (−1)(1.845) = −2.79 ± 0.04 eV. It becomes −2.79 + (−3.70) − (−8.62) = 2.14 eV when fixed by the rival phases.

##### Its transition levels

Only charge −1 counts as a state of its own, so no level is found.

#### The Ba-on-Au substitute, on site Au2

##### Charge +1

VASP printed this energy after each step of the relaxation, in eV, and then these last iterations.

```
   1 F= -.84353099E+03 E0= -.84353099E+03  d E =-.285863E-12
   1 F= -.84688871E+03 E0= -.84688871E+03  d E =-.846889E+03
   2 F= -.84758602E+03 E0= -.84758602E+03  d E =-.847586E+03
   3 F= -.84797754E+03 E0= -.84797754E+03  d E =-.847978E+03
   4 F= -.84824654E+03 E0= -.84824654E+03  d E =-.848247E+03
   5 F= -.84842930E+03 E0= -.84842930E+03  d E =-.848429E+03
   6 F= -.84855529E+03 E0= -.84855529E+03  d E =-.848555E+03
   7 F= -.84868349E+03 E0= -.84868349E+03  d E =-.848683E+03
   8 F= -.84886815E+03 E0= -.84886815E+03  d E =-.848868E+03
   9 F= -.84903655E+03 E0= -.84903655E+03  d E =-.849037E+03
  10 F= -.84916889E+03 E0= -.84916889E+03  d E =-.849169E+03
  11 F= -.84927133E+03 E0= -.84927133E+03  d E =-.849271E+03
  12 F= -.84932344E+03 E0= -.84932344E+03  d E =-.849323E+03
  13 F= -.84939233E+03 E0= -.84939233E+03  d E =-.849392E+03
  14 F= -.84942971E+03 E0= -.84942971E+03  d E =-.849430E+03
  15 F= -.84945234E+03 E0= -.84945234E+03  d E =-.849452E+03
  16 F= -.84947317E+03 E0= -.84947317E+03  d E =-.849473E+03
  17 F= -.84947499E+03 E0= -.84947499E+03  d E =-.849475E+03
  18 F= -.84948857E+03 E0= -.84948857E+03  d E =-.849489E+03
  19 F= -.84949017E+03 E0= -.84949017E+03  d E =-.849490E+03
  20 F= -.84949322E+03 E0= -.84949322E+03  d E =-.849493E+03
  21 F= -.84949406E+03 E0= -.84949406E+03  d E =-.849494E+03
  22 F= -.84949604E+03 E0= -.84949604E+03  d E =-.849496E+03
   1 F= -.84949589E+03 E0= -.84949589E+03  d E =-.174586E-33

       N       E                     dE             d eps       ncg     rms          rms(c)
DAV:   1    -0.849568237204E+03   -0.84957E+03   -0.36084E+00   408   0.513E+00    0.131E+00
DAV:   2    -0.849518746257E+03    0.49491E-01   -0.18658E-01   416   0.114E+00    0.803E-01
DAV:   3    -0.849494890043E+03    0.23856E-01   -0.67269E-02   428   0.834E-01    0.232E-01
DAV:   4    -0.849495996817E+03   -0.11068E-02   -0.21547E-02   440   0.357E-01    0.162E-01
DAV:   5    -0.849495933866E+03    0.62951E-04   -0.31456E-03   432   0.165E-01    0.782E-02
DAV:   6    -0.849495893892E+03    0.39974E-04   -0.30408E-04   280   0.669E-02
   1 F= -.84949589E+03 E0= -.84949589E+03  d E =-.174586E-33

  free  energy   TOTEN  =      -849.49589389 eV
  energy  without entropy=     -849.49589389  energy(sigma->0) =     -849.49589389
```

At this charge every ion could keep its nominal one. It started from the perfect crystal's positions, slightly shaken. In 24 steps F fell by 5.96 eV, E0 ended at −849.4959 eV, and the largest force ended at 0.075 eV/Å. Its electrons are even in number, and this run had no unpaired spins. The relaxation and the second sampling of k took 19 min of wall time on 16 CPU cores.

Its atoms are O 1 to 36, K 37 to 44, Sb 45 to 56, Ba 57, Au 58 and Tl 59 to 60. These are the relaxed atoms nearest to the defect, and any others that moved far.

| Atom | From the defect (Å) | Offset x, y, z (Å) | Moved (Å) |
|---|---|---|---|
| Ba57 (the defect's) | 0.00 | 0.00 0.00 0.00 | 1.76 |
| O15 | 2.56 | −0.94 1.37 −1.94 | 0.08 |
| O11 | 2.66 | −1.37 0.71 2.17 | 0.08 |
| O36 | 2.68 | 0.39 −1.51 2.19 | 0.11 |
| O26 | 2.75 | 0.83 −1.80 −1.91 | 0.05 |
| O13 | 2.77 | 1.81 0.87 −1.91 | 0.10 |
| O34 | 3.17 | 2.23 0.76 2.13 | 0.09 |
| Au58 | 3.26 | −2.60 −1.96 0.14 | 0.13 |
| K40 | 3.56 | 2.29 2.72 0.02 | 2.14 |
| Sb53 | 3.66 | −1.13 −0.87 3.37 | 0.13 |
| Sb50 | 3.75 | 0.57 1.93 −3.16 | 0.12 |
| Tl59 | 3.77 | 0.51 −3.67 0.69 | 1.05 |
| O22 | 3.78 | −2.42 −1.96 2.15 | 0.08 |
| Sb48 | 3.79 | 2.13 −0.77 −3.04 | 0.04 |
| K43 | 4.16 | 4.15 −0.11 0.29 | 0.35 |

VASP's levels round the last filled one were these, in eV.

```
 k-point     1 :       0.1880   -0.1470   -0.2500
  band No.  band energies     occupation
    184       1.0035      2.00000
    185       1.0705      2.00000
    186       1.0920      2.00000
    187       1.2708      2.00000
    188       1.8089      2.00000
    189       2.0955      2.00000
    190       5.0956      0.00000
    191       5.2685      0.00000
    192       5.9464      0.00000
    193       6.2493      0.00000
    194       6.3900      0.00000
    195       6.4534      0.00000
```

The mean potential at the atoms differs from the perfect cell's so that −0.097 eV is added to each, and the perfect cell's highest filled level, 2.232 eV, is taken away. The shares are from VASP's projections on the atoms.

| Band | Level (eV) | Filling | Atoms spanned | Largest shares |
|---|---|---|---|---|
| 189 | −0.23 | 1.00 | 9.2 | Tl60 24%, Tl59 17%, O14 6% |
| 190 | 2.77 | 0.00 | 45.5 | Au58 6%, Sb46 5%, Sb53 4% |

VASP's potentials at the atoms were these, in eV.

```
       1 -76.4681       2 -75.3722       3 -75.6659       4 -75.4818       5 -75.2675
       6 -75.2301       7 -75.4299       8 -75.6869       9 -75.4745      10 -75.5610
      11 -75.5361      12 -75.3503      13 -75.6336      14 -75.7444      15 -75.5972
      16 -75.4275      17 -75.7058      18 -75.4209      19 -75.5476      20 -75.5630
      21 -75.3695      22 -76.4596      23 -75.6757      24 -75.3408      25 -75.5450
      26 -75.5482      27 -75.4192      28 -75.3179      29 -75.5194      30 -75.4902
      31 -75.4236      32 -75.2897      33 -75.4645      34 -75.4904      35 -75.3592
      36 -75.7982      37 -12.4905      38 -12.4687      39 -12.6498      40 -12.9978
      41 -12.6197      42 -12.5504      43 -12.5099      44 -12.5388      45 -95.5112
      46 -95.6428      47 -95.4242      48 -95.5728      49 -95.4257      50 -95.6344
      51 -95.5542      52 -95.4512      53 -95.7072      54 -95.4965      55 -95.5226
      56 -95.6163      57 -40.6912      58 -75.3073      59 -90.9252      60 -90.8389
```

The point-charge model gives +0.245 eV for the images. Beyond 4.64 Å the 34 far atoms' potentials differ from the model's by −0.021 V, with a scatter of 0.094 V. So E_corr = 0.245 − (+1)(−0.021) = +0.267 eV.

E_defect − E_perfect = −849.4959 − (−864.1712) = 14.675 eV.

With the second sampling of k the same atoms gave this.

```
   1 F= -.84952797E+03 E0= -.84952797E+03  d E =-.486338E-20
```

There the difference is −849.5280 − (−864.1847) = 14.657 eV. The error bar is √(0.019² + 0.094² + 0.001²), which is rounded to 0.10 eV.

Against the pure elements, with E_F = 0, E_f = 14.675 + (0.267) + (−50.383) − (−26.195) + (+1)(1.845) = −7.40 ± 0.10 eV. It becomes −7.40 + (0.03) − (−4.90) = −2.48 eV when fixed by the rival phases.

##### Charge 0

VASP printed this energy after each step of the relaxation, in eV, and then these last iterations.

```
   1 F= -.84366526E+03 E0= -.84366522E+03  d E =-.865081E-04  mag=     0.9985
   1 F= -.84354738E+03 E0= -.84354735E+03  d E =-.843547E+03  mag=     0.9991
   2 F= -.84433146E+03 E0= -.84433143E+03  d E =-.844331E+03  mag=     0.9990
   3 F= -.84426578E+03 E0= -.84426578E+03  d E =-.844266E+03  mag=     0.9997
   4 F= -.84441961E+03 E0= -.84441960E+03  d E =-.844420E+03  mag=     0.9994
   5 F= -.84441773E+03 E0= -.84441773E+03  d E =-.844418E+03  mag=     0.9997
   6 F= -.84443673E+03 E0= -.84443672E+03  d E =-.844437E+03  mag=     0.9997
   7 F= -.84443296E+03 E0= -.84443295E+03  d E =-.844433E+03  mag=     0.9996
   8 F= -.84444207E+03 E0= -.84444206E+03  d E =-.844442E+03  mag=     0.9997
   9 F= -.84444017E+03 E0= -.84444016E+03  d E =-.844440E+03  mag=     0.9997
  10 F= -.84444305E+03 E0= -.84444304E+03  d E =-.844443E+03  mag=     0.9997
  11 F= -.84444278E+03 E0= -.84444277E+03  d E =-.844443E+03  mag=     0.9997
  12 F= -.84444318E+03 E0= -.84444318E+03  d E =-.844443E+03  mag=     0.9997
   1 F= -.84444296E+03 E0= -.84444296E+03  d E =-.156753E-04  mag=     0.9997

       N       E                     dE             d eps       ncg     rms          rms(c)
...
DAV:   3    -0.844448352682E+03    0.23428E-01   -0.45841E-02   952   0.917E-01    0.308E-01
DAV:   4    -0.844444823267E+03    0.35294E-02   -0.33106E-02   904   0.546E-01    0.212E-01
DAV:   5    -0.844443657561E+03    0.11657E-02   -0.63796E-03   912   0.259E-01    0.816E-02
DAV:   6    -0.844443153612E+03    0.50395E-03   -0.16706E-03   872   0.146E-01    0.601E-02
DAV:   7    -0.844442986925E+03    0.16669E-03   -0.11296E-03   808   0.134E-01    0.352E-02
DAV:   8    -0.844442964531E+03    0.22394E-04   -0.29195E-04   528   0.571E-02
   1 F= -.84444296E+03 E0= -.84444296E+03  d E =-.156753E-04  mag=     0.9997

  free  energy   TOTEN  =      -844.44296453 eV
  energy  without entropy=     -844.44294886  energy(sigma->0) =     -844.44295669
```

It started from PET-MAD's structure, with the bonds round one or two ions bent to hold the extra charge, slightly shaken. In 14 steps F fell by 0.78 eV, E0 ended at −844.4430 eV, and the largest force ended at 0.048 eV/Å. The cell's moment is 1.00 μB. The relaxation and the second sampling of k took 10 min of wall time on 16 CPU cores.

Its atoms are O 1 to 36, K 37 to 44, Sb 45 to 56, Ba 57, Au 58 and Tl 59 to 60. These are the relaxed atoms nearest to the defect, and any others that moved far or hold much spin, with the moments that VASP found in their spheres.

| Atom | From the defect (Å) | Offset x, y, z (Å) | Moved (Å) | Moment (μB) |
|---|---|---|---|---|
| Ba57 (the defect's) | 0.00 | 0.00 0.00 0.00 | 1.76 | 0.01 |
| O15 | 2.56 | −0.94 1.38 −1.94 | 0.08 | 0.01 |
| O11 | 2.66 | −1.34 0.73 2.18 | 0.08 | 0.01 |
| O36 | 2.69 | 0.42 −1.52 2.18 | 0.11 | 0.01 |
| O26 | 2.75 | 0.82 −1.79 −1.92 | 0.07 | 0.01 |
| O13 | 2.77 | 1.82 0.87 −1.90 | 0.11 | 0.01 |
| O34 | 3.19 | 2.26 0.76 2.11 | 0.10 | 0.01 |
| Au58 | 3.24 | −2.57 −1.97 0.14 | 0.14 | 0.07 |
| K40 | 3.58 | 2.31 2.73 0.01 | 2.15 | 0.01 |
| Sb53 | 3.67 | −1.11 −0.88 3.39 | 0.15 | 0.04 |
| Sb50 | 3.75 | 0.58 1.93 −3.16 | 0.12 | 0.02 |
| Tl59 | 3.78 | 0.55 −3.68 0.67 | 1.04 | 0.01 |
| O1 | 3.79 | −2.72 −1.83 −1.90 | 0.06 | 0.02 |
| O22 | 3.79 | −2.42 −1.96 2.17 | 0.10 | 0.02 |
| K43 | 4.19 | 4.18 −0.10 0.27 | 0.36 | 0.01 |

VASP's levels round the last filled one were these, in eV.

```
 spin component 1
 k-point     1 :       0.1880   -0.1470   -0.2500
  band No.  band energies     occupation
    185       1.0924      1.00000
    186       1.1019      1.00000
    187       1.2892      1.00000
    188       1.7625      1.00000
    189       2.0520      1.00000
    190       5.0032      0.99986
    191       5.2135      0.00000
    192       5.8484      0.00000
    193       6.1941      0.00000
    194       6.3217      0.00000
    195       6.4208      0.00000
    196       6.5201      0.00000
 spin component 2
 k-point     1 :       0.1880   -0.1470   -0.2500
  band No.  band energies     occupation
    184       1.0352      1.00000
    185       1.1267      1.00000
    186       1.1318      1.00000
    187       1.3431      1.00000
    188       1.7997      1.00000
    189       2.0822      1.00000
    190       5.1058      0.00014
    191       5.2922      0.00000
    192       5.9235      0.00000
    193       6.2421      0.00000
    194       6.3811      0.00000
    195       6.4753      0.00000
```

The mean potential at the atoms differs from the perfect cell's so that −0.141 eV is added to each, and the perfect cell's highest filled level, 2.232 eV, is taken away. The shares are from VASP's projections on the atoms.

| Spin | Band | Level (eV) | Filling | Atoms spanned | Largest shares |
|---|---|---|---|---|---|
| up | 190 | 2.63 | 1.00 | 37 | Au58 9%, Sb53 5%, Sb46 5% |
| up | 191 | 2.84 | 0.00 | 48.9 | Sb53 5%, Au58 4%, Sb56 3% |
| down | 189 | −0.29 | 1.00 | 9.5 | Tl60 24%, Tl59 16%, O14 6% |
| down | 190 | 2.73 | 0.00 | 42.1 | Au58 7%, Sb53 5%, Sb46 4% |

The orbital that holds the electron, or part of it, spans 37 atoms and lies near the conduction band's edge, so the electron has gone to the band. From this start the defect doesn't localise that carrier, so this isn't counted as a charge state of its own. The carrier is taken as free, which leaves out any weaker binding.

##### Its transition levels

Only charge +1 counts as a state of its own, so no level is found.

#### The W-on-Sb substitute, on site Sb8

##### Charge +1

VASP printed this energy after each step of the relaxation, in eV, and then these last iterations.

```
   1 F= -.89454260E+03 E0= -.89454260E+03  d E =-.377379E-15
   1 F= -.89376276E+03 E0= -.89376276E+03  d E =-.893763E+03
   2 F= -.89532259E+03 E0= -.89532259E+03  d E =-.895323E+03
   3 F= -.89532984E+03 E0= -.89532984E+03  d E =-.895330E+03
   4 F= -.89548009E+03 E0= -.89548009E+03  d E =-.895480E+03
   5 F= -.89541837E+03 E0= -.89541837E+03  d E =-.895418E+03
   6 F= -.89554158E+03 E0= -.89554158E+03  d E =-.895542E+03
   7 F= -.89552302E+03 E0= -.89552302E+03  d E =-.895523E+03
   8 F= -.89554907E+03 E0= -.89554907E+03  d E =-.895549E+03
   9 F= -.89554650E+03 E0= -.89554650E+03  d E =-.895546E+03
  10 F= -.89555002E+03 E0= -.89555002E+03  d E =-.895550E+03
   1 F= -.89554974E+03 E0= -.89554974E+03  d E =-.109848E-20
   1 F= -.89554984E+03 E0= -.89554984E+03  d E =-.266966E-20

       N       E                     dE             d eps       ncg     rms          rms(c)
DAV:   1    -0.895559687744E+03   -0.89556E+03   -0.45841E-01   408   0.187E+00    0.476E-01
DAV:   2    -0.895553112590E+03    0.65752E-02   -0.29690E-02   408   0.477E-01    0.316E-01
DAV:   3    -0.895550332471E+03    0.27801E-02   -0.59229E-03   432   0.282E-01    0.146E-01
DAV:   4    -0.895549869214E+03    0.46326E-03   -0.43517E-03   480   0.215E-01    0.686E-02
DAV:   5    -0.895549843891E+03    0.25323E-04   -0.77698E-04   432   0.840E-02
   1 F= -.89554984E+03 E0= -.89554984E+03  d E =-.266966E-20

  free  energy   TOTEN  =      -895.54984389 eV
  energy  without entropy=     -895.54984389  energy(sigma->0) =     -895.54984389
```

At this charge every ion could keep its nominal one. It started from the perfect crystal's positions, slightly shaken. In 13 steps F fell by 1.01 eV, E0 ended at −895.5498 eV, and the largest force ended at 0.030 eV/Å. Its electrons are even in number, and this run had no unpaired spins. The relaxation and the second sampling of k took 8 min of wall time on 16 CPU cores.

Its atoms are O 1 to 36, K 37 to 44, Sb 45 to 55, W 56, Au 57 to 58 and Tl 59 to 60. These are the relaxed atoms nearest to the defect, and any others that moved far.

| Atom | From the defect (Å) | Offset x, y, z (Å) | Moved (Å) |
|---|---|---|---|
| W56 (the defect's) | 0.00 | 0.00 0.00 0.00 | 0.12 |
| O15 | 1.87 | 1.50 −0.50 1.00 | 0.09 |
| O2 | 1.89 | −1.25 −1.05 0.95 | 0.10 |
| O25 | 1.89 | −0.28 1.63 0.92 | 0.09 |
| O21 | 1.98 | 1.47 0.42 −1.26 | 0.14 |
| O32 | 2.00 | −1.12 1.05 −1.28 | 0.11 |
| O7 | 2.00 | −0.33 −1.52 −1.26 | 0.11 |
| Sb50 | 3.11 | 3.10 0.00 −0.20 | 0.04 |
| Sb46 | 3.12 | −1.56 −2.68 −0.24 | 0.04 |
| Sb53 | 3.13 | −1.60 2.68 −0.25 | 0.02 |
| K37 | 3.67 | 0.00 −0.05 −3.67 | 0.02 |
| O14 | 3.80 | 3.29 1.65 0.92 | 0.05 |
| O27 | 3.80 | −3.10 2.02 0.87 | 0.05 |
| O1 | 3.84 | −0.22 −3.72 0.92 | 0.03 |

VASP's levels round the last filled one were these, in eV.

```
 k-point     1 :       0.1880   -0.1470   -0.2500
  band No.  band energies     occupation
    185       1.1007      2.00000
    186       1.2011      2.00000
    187       1.3941      2.00000
    188       1.4210      2.00000
    189       1.7201      2.00000
    190       2.1510      2.00000
    191       3.9634      0.00000
    192       4.8674      0.00000
    193       4.9759      0.00000
    194       5.1109      0.00000
    195       5.2122      0.00000
    196       5.7649      0.00000
```

The mean potential at the atoms differs from the perfect cell's so that +0.176 eV is added to each, and the perfect cell's highest filled level, 2.232 eV, is taken away. The shares are from VASP's projections on the atoms.

| Band | Level (eV) | Filling | Atoms spanned | Largest shares |
|---|---|---|---|---|
| 190 | 0.09 | 1.00 | 7 | Tl59 29%, Au58 20%, O23 8% |
| 191 | 1.91 | 0.00 | 3.4 | W56 53%, Sb46 5%, Sb50 5% |

VASP's potentials at the atoms were these, in eV.

```
       1 -76.8252       2 -76.5086       3 -76.2117       4 -75.4454       5 -75.3718
       6 -75.3442       7 -76.0317       8 -76.1128       9 -75.9679      10 -75.5085
      11 -75.4132      12 -75.4281      13 -75.8713      14 -75.9498      15 -76.4729
      16 -75.4590      17 -75.6778      18 -75.4587      19 -75.9043      20 -75.9522
      21 -75.9510      22 -76.4710      23 -75.6025      24 -75.4950      25 -76.5874
      26 -76.8092      27 -75.9074      28 -75.4924      29 -75.4658      30 -75.6602
      31 -76.1186      32 -75.9496      33 -75.9198      34 -75.4644      35 -75.4682
      36 -76.5008      37 -12.8019      38 -12.8293      39 -13.0616      40 -12.4426
      41 -12.7444      42 -12.9128      43 -12.5934      44 -12.7132      45 -95.5055
      46 -96.2143      47 -95.4347      48 -96.0770      49 -95.4737      50 -96.0256
      51 -95.6045      52 -95.7490      53 -96.1486      54 -95.5995      55 -96.0365
      56 -50.8731      57 -74.8324      58 -75.0895      59 -90.8595      60 -91.1509
```

The point-charge model gives +0.245 eV for the images. Beyond 4.64 Å the 32 far atoms' potentials differ from the model's by +0.135 V, with a scatter of 0.073 V. So E_corr = 0.245 − (+1)(0.135) = +0.111 eV.

E_defect − E_perfect = −895.5498 − (−864.1712) = −31.379 eV.

With the second sampling of k the same atoms gave this.

```
   1 F= -.89555479E+03 E0= -.89555479E+03  d E =-.969600E-29
```

There the difference is −895.5548 − (−864.1847) = −31.370 eV. The error bar is √(0.009² + 0.073² + 0.001²), which is rounded to 0.08 eV.

Against the pure elements, with E_F = 0, E_f = −31.379 + (0.111) + (−25.543) − (−51.384) + (+1)(1.845) = −3.58 ± 0.08 eV. It becomes −3.58 + (−3.70) − (−6.84) = −0.44 eV when fixed by the rival phases.

##### Charge 0

VASP printed this energy after each step of the relaxation, in eV, and then these last iterations.

```
   1 F= -.89062528E+03 E0= -.89062528E+03  d E =-.587836E-19  mag=     0.9997
   1 F= -.89031668E+03 E0= -.89031668E+03  d E =-.890317E+03  mag=     1.0001
   2 F= -.89139979E+03 E0= -.89139979E+03  d E =-.891400E+03  mag=     1.0000
   3 F= -.89080648E+03 E0= -.89080648E+03  d E =-.890806E+03  mag=     1.0000
   4 F= -.89156928E+03 E0= -.89156928E+03  d E =-.891569E+03  mag=     1.0000
   5 F= -.89150306E+03 E0= -.89150306E+03  d E =-.891503E+03  mag=     1.0000
   6 F= -.89161793E+03 E0= -.89161793E+03  d E =-.891618E+03  mag=     1.0001
   7 F= -.89161566E+03 E0= -.89161566E+03  d E =-.891616E+03  mag=     1.0000
   8 F= -.89162431E+03 E0= -.89162431E+03  d E =-.891624E+03  mag=     1.0000
   9 F= -.89162138E+03 E0= -.89162138E+03  d E =-.891621E+03  mag=     1.0000
  10 F= -.89162556E+03 E0= -.89162556E+03  d E =-.891626E+03  mag=     1.0000
  11 F= -.89162285E+03 E0= -.89162285E+03  d E =-.891623E+03  mag=     1.0000
  12 F= -.89162634E+03 E0= -.89162634E+03  d E =-.891626E+03  mag=     1.0000
   1 F= -.89162595E+03 E0= -.89162595E+03  d E =-.218263E-26  mag=     1.0000

       N       E                     dE             d eps       ncg     rms          rms(c)
DAV:   1    -0.891650989048E+03   -0.89165E+03   -0.13888E+00   824   0.298E+00    0.811E-01
DAV:   2    -0.891632588976E+03    0.18400E-01   -0.85125E-02   840   0.775E-01    0.564E-01
DAV:   3    -0.891627257260E+03    0.53317E-02   -0.12716E-02   884   0.379E-01    0.290E-01
DAV:   4    -0.891625977892E+03    0.12794E-02   -0.10385E-02   960   0.332E-01    0.110E-01
DAV:   5    -0.891625978751E+03   -0.85849E-06   -0.19801E-03   880   0.132E-01    0.733E-02
DAV:   6    -0.891625952188E+03    0.26563E-04   -0.56042E-04   816   0.625E-02
   1 F= -.89162595E+03 E0= -.89162595E+03  d E =-.218263E-26  mag=     1.0000

  free  energy   TOTEN  =      -891.62595219 eV
  energy  without entropy=     -891.62595219  energy(sigma->0) =     -891.62595219
```

It has 1 electron more than the nominal charges would give. It started from PET-MAD's structure, with the bonds round one or two ions bent to hold the extra charge, slightly shaken. In 14 steps F fell by 1.00 eV, E0 ended at −891.6259 eV, and the largest force ended at 0.066 eV/Å. The cell's moment is 1.00 μB. The relaxation and the second sampling of k took 19 min of wall time on 16 CPU cores.

Its atoms are O 1 to 36, K 37 to 44, Sb 45 to 55, W 56, Au 57 to 58 and Tl 59 to 60. These are the relaxed atoms nearest to the defect, and any others that moved far or hold much spin, with the moments that VASP found in their spheres.

| Atom | From the defect (Å) | Offset x, y, z (Å) | Moved (Å) | Moment (μB) |
|---|---|---|---|---|
| W56 (the defect's) | 0.00 | 0.00 0.00 0.00 | 0.02 | 0.67 |
| O15 | 1.93 | 1.52 −0.43 1.11 | 0.16 | 0.00 |
| O2 | 1.94 | −1.21 −1.09 1.07 | 0.14 | 0.00 |
| O25 | 1.96 | −0.31 1.65 1.01 | 0.09 | 0.00 |
| O21 | 1.98 | 1.52 0.40 −1.20 | 0.13 | 0.00 |
| O7 | 1.99 | −0.38 −1.54 −1.21 | 0.13 | 0.00 |
| O32 | 2.01 | −1.13 1.10 −1.24 | 0.11 | 0.00 |
| Sb46 | 3.10 | −1.56 −2.68 −0.11 | 0.03 | 0.05 |
| Sb50 | 3.10 | 3.10 0.00 −0.06 | 0.03 | 0.04 |
| Sb53 | 3.12 | −1.59 2.68 −0.15 | 0.04 | 0.03 |
| K37 | 3.54 | 0.00 −0.05 −3.54 | 0.01 | 0.00 |
| O27 | 3.82 | −3.09 2.03 0.99 | 0.04 | 0.01 |
| O14 | 3.87 | 3.33 1.66 1.07 | 0.03 | 0.01 |
| O1 | 3.89 | −0.21 −3.73 1.06 | 0.02 | 0.01 |

VASP's levels round the last filled one were these, in eV.

```
 spin component 1
 k-point     1 :       0.1880   -0.1470   -0.2500
  band No.  band energies     occupation
    186       1.1527      1.00000
    187       1.3996      1.00000
    188       1.4810      1.00000
    189       1.7388      1.00000
    190       2.0456      1.00000
    191       3.9414      1.00000
    192       4.8733      0.00000
    193       5.2318      0.00000
    194       5.4245      0.00000
    195       5.6065      0.00000
    196       5.8678      0.00000
    197       5.9956      0.00000
 spin component 2
 k-point     1 :       0.1880   -0.1470   -0.2500
  band No.  band energies     occupation
    185       1.0899      1.00000
    186       1.1576      1.00000
    187       1.4061      1.00000
    188       1.4911      1.00000
    189       1.7519      1.00000
    190       2.0557      1.00000
    191       4.7545      0.00000
    192       4.9346      0.00000
    193       5.5635      0.00000
    194       5.6081      0.00000
    195       5.8760      0.00000
    196       5.9686      0.00000
```

The mean potential at the atoms differs from the perfect cell's so that +0.136 eV is added to each, and the perfect cell's highest filled level, 2.232 eV, is taken away. The shares are from VASP's projections on the atoms.

| Spin | Band | Level (eV) | Filling | Atoms spanned | Largest shares |
|---|---|---|---|---|---|
| up | 191 | 1.84 | 1.00 | 2.7 | W56 60%, Sb46 5%, Sb50 4% |
| up | 192 | 2.78 | 0.00 | 29.3 | Sb52 9%, Sb54 6%, Au58 5% |
| down | 190 | −0.04 | 1.00 | 8 | Tl59 27%, Au58 18%, Au57 7% |
| down | 191 | 2.66 | 0.00 | 18.5 | W56 18%, Sb46 7%, Sb50 4% |

E_defect − E_perfect = −891.6259 − (−864.1712) = −27.455 eV.

With the second sampling of k the same atoms gave this.

```
   1 F= -.89163642E+03 E0= -.89163642E+03  d E =-.590284E-21  mag=     1.0000
```

There the difference is −891.6364 − (−864.1847) = −27.452 eV. The error bar is √(0.003² + 0.001²), which is rounded to 0.01 eV.

Against the pure elements, with E_F = 0, E_f = −27.455 + (−25.543) − (−51.384) = −1.61 ± 0.01 eV. It becomes −1.61 + (−3.70) − (−6.84) = 1.53 eV when fixed by the rival phases.

##### Charge −1

VASP printed this energy after each step of the relaxation, in eV, and then these last iterations.

```
   1 F= -.88681118E+03 E0= -.88681118E+03  d E =-.482681E-06
   1 F= -.88688272E+03 E0= -.88688272E+03  d E =-.886883E+03
   2 F= -.88692771E+03 E0= -.88692771E+03  d E =-.886928E+03
   3 F= -.88698899E+03 E0= -.88698899E+03  d E =-.886989E+03
   4 F= -.88707493E+03 E0= -.88707493E+03  d E =-.887075E+03
   5 F= -.88728156E+03 E0= -.88728156E+03  d E =-.887282E+03
   6 F= -.88737906E+03 E0= -.88737906E+03  d E =-.887379E+03
   7 F= -.88744897E+03 E0= -.88744897E+03  d E =-.887449E+03
   8 F= -.88741940E+03 E0= -.88741940E+03  d E =-.887419E+03
   9 F= -.88749724E+03 E0= -.88749724E+03  d E =-.887497E+03
  10 F= -.88751115E+03 E0= -.88751115E+03  d E =-.887511E+03
  11 F= -.88755462E+03 E0= -.88755462E+03  d E =-.887555E+03
  12 F= -.88755540E+03 E0= -.88755540E+03  d E =-.887555E+03
  13 F= -.88756401E+03 E0= -.88756401E+03  d E =-.887564E+03
  14 F= -.88756228E+03 E0= -.88756228E+03  d E =-.887562E+03
  15 F= -.88756649E+03 E0= -.88756649E+03  d E =-.887566E+03
  16 F= -.88756537E+03 E0= -.88756537E+03  d E =-.887565E+03
  17 F= -.88756714E+03 E0= -.88756714E+03  d E =-.887567E+03
  18 F= -.88756664E+03 E0= -.88756664E+03  d E =-.887567E+03
   1 F= -.88756727E+03 E0= -.88756727E+03  d E =-.588914E-13

       N       E                     dE             d eps       ncg     rms          rms(c)
...
DAV:   2    -0.887580849070E+03    0.18404E-01   -0.10619E-01   420   0.955E-01    0.567E-01
DAV:   3    -0.887569545121E+03    0.11304E-01   -0.18875E-02   456   0.587E-01    0.269E-01
DAV:   4    -0.887567688183E+03    0.18569E-02   -0.21565E-02   480   0.474E-01    0.154E-01
DAV:   5    -0.887567478629E+03    0.20955E-03   -0.39841E-03   480   0.194E-01    0.101E-01
DAV:   6    -0.887567298086E+03    0.18054E-03   -0.18047E-03   432   0.116E-01    0.475E-02
DAV:   7    -0.887567274366E+03    0.23720E-04   -0.17980E-04   240   0.438E-02
   1 F= -.88756727E+03 E0= -.88756727E+03  d E =-.588914E-13

  free  energy   TOTEN  =      -887.56727437 eV
  energy  without entropy=     -887.56727437  energy(sigma->0) =     -887.56727437
```

It has 2 electrons more than the nominal charges would give. It started from the neutral state's atoms. In 20 steps F fell by 0.76 eV, E0 ended at −887.5673 eV, and the largest force ended at 0.022 eV/Å. Its electrons are even in number, and this run had no unpaired spins. The relaxation and the second sampling of k took 10 min of wall time on 16 CPU cores.

Its atoms are O 1 to 36, K 37 to 44, Sb 45 to 55, W 56, Au 57 to 58 and Tl 59 to 60. These are the relaxed atoms nearest to the defect, and any others that moved far.

| Atom | From the defect (Å) | Offset x, y, z (Å) | Moved (Å) |
|---|---|---|---|
| W56 (the defect's) | 0.00 | 0.00 0.00 0.00 | 0.12 |
| O2 | 1.78 | −1.05 −0.65 1.28 | 0.64 |
| O7 | 1.85 | −0.34 −1.38 −1.19 | 0.34 |
| O15 | 1.92 | 1.55 −0.53 1.00 | 0.15 |
| O25 | 2.01 | −0.17 1.83 0.82 | 0.26 |
| O32 | 2.03 | −1.15 1.04 −1.31 | 0.12 |
| O21 | 2.08 | 1.57 0.57 −1.24 | 0.15 |
| Sb53 | 3.09 | −1.61 2.63 −0.27 | 0.10 |
| Sb50 | 3.09 | 3.09 −0.03 −0.18 | 0.09 |
| Sb46 | 3.25 | −1.67 −2.79 −0.07 | 0.16 |
| K37 | 3.56 | 0.06 −0.05 −3.56 | 0.13 |
| O27 | 3.63 | −3.02 1.83 0.85 | 0.18 |
| O14 | 3.83 | 3.36 1.54 1.02 | 0.06 |
| O20 | 3.90 | 3.28 −1.66 −1.30 | 0.12 |
| O3 | 4.78 | 1.23 4.51 0.96 | 0.33 |

VASP's levels round the last filled one were these, in eV.

```
 k-point     1 :       0.1880   -0.1470   -0.2500
  band No.  band energies     occupation
    186       1.3013      2.00000
    187       1.5802      2.00000
    188       1.7021      2.00000
    189       1.8575      2.00000
    190       2.0968      2.00000
    191       3.2655      2.00000
    192       4.7307      0.00000
    193       5.4935      0.00000
    194       5.6515      0.00000
    195       5.8605      0.00000
    196       6.0667      0.00000
    197       6.1327      0.00000
```

The mean potential at the atoms differs from the perfect cell's so that +0.073 eV is added to each, and the perfect cell's highest filled level, 2.232 eV, is taken away. The shares are from VASP's projections on the atoms.

| Band | Level (eV) | Filling | Atoms spanned | Largest shares |
|---|---|---|---|---|
| 191 | 1.11 | 1.00 | 7.7 | Sb46 27%, W56 12%, O3 11% |
| 192 | 2.57 | 0.00 | 26.6 | Sb52 9%, Sb54 6%, Sb51 5% |

VASP's potentials at the atoms were these, in eV.

```
       1 -75.7178       2 -75.6180       3 -75.2730       4 -75.8259       5 -75.7000
       6 -75.7355       7 -75.6535       8 -75.4086       9 -75.1300      10 -75.7837
      11 -75.7914      12 -75.7641      13 -75.4525      14 -75.5294      15 -75.6127
      16 -75.8454      17 -76.0097      18 -75.8049      19 -75.4753      20 -75.5489
      21 -74.8470      22 -76.8120      23 -75.8584      24 -75.7483      25 -75.4728
      26 -76.3320      27 -75.4225      28 -75.8317      29 -75.8568      30 -76.0843
      31 -75.6229      32 -75.3338      33 -75.4916      34 -75.8385      35 -75.7933
      36 -76.7856      37 -13.0807      38 -12.9311      39 -12.9934      40 -12.7070
      41 -13.0592      42 -13.1860      43 -12.9388      44 -12.8732      45 -95.9426
      46 -94.4399      47 -95.8505      48 -95.4778      49 -95.8886      50 -95.3495
      51 -95.9845      52 -96.1788      53 -95.4822      54 -96.0344      55 -95.4132
      56 -49.5762      57 -74.8125      58 -75.1292      59 -91.0936      60 -90.9645
```

The point-charge model gives +0.245 eV for the images. Beyond 4.64 Å the 35 far atoms' potentials differ from the model's by +0.054 V, with a scatter of 0.155 V. So E_corr = 0.245 − (−1)(0.054) = +0.299 eV.

E_defect − E_perfect = −887.5673 − (−864.1712) = −23.396 eV.

With the second sampling of k the same atoms gave this.

```
   1 F= -.88758468E+03 E0= -.88758468E+03  d E =-.210026E-15
```

There the difference is −887.5847 − (−864.1847) = −23.400 eV. The error bar is √(0.004² + 0.155² + 0.000²), which is rounded to 0.16 eV.

Against the pure elements, with E_F = 0, E_f = −23.396 + (0.299) + (−25.543) − (−51.384) + (−1)(1.845) = 0.90 ± 0.16 eV. It becomes 0.90 + (−3.70) − (−6.84) = 4.05 eV when fixed by the rival phases.

##### Charge −1, another start, with two parallel spins

VASP printed this energy after each step of the relaxation, in eV, and then these last iterations.

```
   1 F= -.88669626E+03 E0= -.88669626E+03  d E =-.153246E-14  mag=     2.0000
   1 F= -.88674837E+03 E0= -.88674837E+03  d E =-.886748E+03  mag=     2.0000
   2 F= -.88676774E+03 E0= -.88676774E+03  d E =-.886768E+03  mag=     2.0000
   3 F= -.88677608E+03 E0= -.88677608E+03  d E =-.886776E+03  mag=     2.0000
   4 F= -.88678149E+03 E0= -.88678149E+03  d E =-.886781E+03  mag=     2.0000
   5 F= -.88678403E+03 E0= -.88678403E+03  d E =-.886784E+03  mag=     2.0000
   6 F= -.88678666E+03 E0= -.88678666E+03  d E =-.886787E+03  mag=     2.0000
   7 F= -.88678647E+03 E0= -.88678647E+03  d E =-.886786E+03  mag=     2.0000
   8 F= -.88678758E+03 E0= -.88678758E+03  d E =-.886788E+03  mag=     2.0000
   9 F= -.88678742E+03 E0= -.88678742E+03  d E =-.886787E+03  mag=     2.0000
  10 F= -.88678764E+03 E0= -.88678764E+03  d E =-.886788E+03  mag=     2.0000
   1 F= -.88678765E+03 E0= -.88678765E+03  d E =-.588899E-14  mag=     2.0000

       N       E                     dE             d eps       ncg     rms          rms(c)
...
DAV:   2    -0.886797048377E+03    0.15620E-01   -0.74582E-02   832   0.745E-01    0.480E-01
DAV:   3    -0.886788794109E+03    0.82543E-02   -0.18469E-02   944   0.539E-01    0.199E-01
DAV:   4    -0.886788163965E+03    0.63014E-03   -0.12112E-02   928   0.319E-01    0.132E-01
DAV:   5    -0.886787877277E+03    0.28669E-03   -0.19682E-03   920   0.142E-01    0.614E-02
DAV:   6    -0.886787740133E+03    0.13714E-03   -0.50199E-04   752   0.690E-02    0.363E-02
DAV:   7    -0.886787651466E+03    0.88666E-04   -0.13205E-04   512   0.483E-02
   1 F= -.88678765E+03 E0= -.88678765E+03  d E =-.588899E-14  mag=     2.0000

  free  energy   TOTEN  =      -886.78765147 eV
  energy  without entropy=     -886.78765147  energy(sigma->0) =     -886.78765147
```

It started from the neutral state's atoms. In 12 steps F fell by 0.09 eV, E0 ended at −886.7876 eV, and the largest force ended at 0.020 eV/Å. The cell's moment was held at 2.00 μB. The relaxation and the second sampling of k took 12 min of wall time on 16 CPU cores.

Its atoms are O 1 to 36, K 37 to 44, Sb 45 to 55, W 56, Au 57 to 58 and Tl 59 to 60. These are the relaxed atoms nearest to the defect, and any others that moved far or hold much spin, with the moments that VASP found in their spheres.

| Atom | From the defect (Å) | Offset x, y, z (Å) | Moved (Å) | Moment (μB) |
|---|---|---|---|---|
| W56 (the defect's) | 0.00 | 0.00 0.00 0.00 | 0.02 | 0.69 |
| O15 | 1.93 | 1.52 −0.44 1.11 | 0.15 | 0.00 |
| O2 | 1.95 | −1.21 −1.09 1.06 | 0.14 | 0.01 |
| O25 | 1.95 | −0.29 1.66 0.98 | 0.09 | 0.01 |
| O21 | 1.97 | 1.52 0.39 −1.20 | 0.14 | 0.00 |
| O7 | 2.00 | −0.37 −1.54 −1.21 | 0.13 | 0.00 |
| O32 | 2.01 | −1.14 1.09 −1.25 | 0.10 | 0.01 |
| Sb50 | 3.10 | 3.10 0.00 −0.06 | 0.04 | 0.04 |
| Sb46 | 3.10 | −1.56 −2.68 −0.12 | 0.04 | 0.05 |
| Sb53 | 3.12 | −1.59 2.68 −0.16 | 0.06 | 0.03 |
| K37 | 3.54 | −0.02 −0.04 −3.54 | 0.04 | 0.01 |
| O27 | 3.81 | −3.09 2.02 0.97 | 0.08 | 0.01 |
| O14 | 3.87 | 3.33 1.66 1.07 | 0.05 | 0.01 |
| O1 | 3.88 | −0.20 −3.73 1.04 | 0.05 | 0.02 |

VASP's levels round the last filled one were these, in eV.

```
 spin component 1
 k-point     1 :       0.1880   -0.1470   -0.2500
  band No.  band energies     occupation
    187       1.4130      1.00000
    188       1.4320      1.00000
    189       1.6797      1.00000
    190       2.0141      1.00000
    191       3.8263      1.00000
    192       4.7703      1.00000
    193       5.1387      0.00000
    194       5.3158      0.00000
    195       5.4647      0.00000
    196       5.7507      0.00000
    197       5.9353      0.00000
    198       6.1739      0.00000
 spin component 2
 k-point     1 :       0.1880   -0.1470   -0.2500
  band No.  band energies     occupation
    185       1.1680      1.00000
    186       1.2528      1.00000
    187       1.4466      1.00000
    188       1.4825      1.00000
    189       1.7202      1.00000
    190       2.0606      1.00000
    191       4.6794      0.00000
    192       5.0165      0.00000
    193       5.5029      0.00000
    194       5.5230      0.00000
    195       5.7793      0.00000
    196       5.9140      0.00000
```

The mean potential at the atoms differs from the perfect cell's so that +0.087 eV is added to each, and the perfect cell's highest filled level, 2.232 eV, is taken away. The shares are from VASP's projections on the atoms.

| Spin | Band | Level (eV) | Filling | Atoms spanned | Largest shares |
|---|---|---|---|---|---|
| up | 191 | 1.68 | 1.00 | 2.7 | W56 60%, Sb46 4%, Sb50 4% |
| up | 192 | 2.63 | 1.00 | 24.7 | Sb52 12%, Au58 7%, O17 5% |
| up | 193 | 2.99 | 0.00 | 22.1 | W56 16%, Sb48 5%, Sb55 4% |
| down | 190 | −0.08 | 1.00 | 7.7 | Tl59 26%, Au58 21%, Au57 8% |
| down | 191 | 2.53 | 0.00 | 14 | W56 22%, Sb46 8%, Sb50 5% |

The orbital that holds the electron, or part of it, spans 24.7 atoms and lies near the conduction band's edge, so the electron has gone to the band. Another start for this charge left no carrier in a band, and that one counts as the defect's own state. Its cell's energy is 0.78 eV lower than this.

##### Its transition levels

Its lowest states cross where E_F = (−1.61 − (−3.58))/1 = 1.97 eV, from +1 to 0 and E_F = (0.90 − (−1.61))/1 = 2.51 eV, from 0 to −1.

#### The Ba-on-K substitute, on site K4

##### Charge +1

VASP printed this energy after each step of the relaxation, in eV, and then these last iterations.

```
   1 F= -.89109703E+03 E0= -.89109703E+03  d E =-.112951E-19
   1 F= -.89057488E+03 E0= -.89057488E+03  d E =-.890575E+03
   2 F= -.89129969E+03 E0= -.89129969E+03  d E =-.891300E+03
   3 F= -.89123733E+03 E0= -.89123733E+03  d E =-.891237E+03
   4 F= -.89134376E+03 E0= -.89134376E+03  d E =-.891344E+03
   5 F= -.89134582E+03 E0= -.89134582E+03  d E =-.891346E+03
   6 F= -.89135266E+03 E0= -.89135266E+03  d E =-.891353E+03
   7 F= -.89135143E+03 E0= -.89135143E+03  d E =-.891351E+03
   8 F= -.89135401E+03 E0= -.89135401E+03  d E =-.891354E+03
   1 F= -.89135364E+03 E0= -.89135364E+03  d E =-.523439E-32
   1 F= -.89135395E+03 E0= -.89135395E+03  d E =-.120233E-31

       N       E                     dE             d eps       ncg     rms          rms(c)
DAV:   1    -0.891378736703E+03   -0.89138E+03   -0.11604E+00   408   0.295E+00    0.747E-01
DAV:   2    -0.891362417393E+03    0.16319E-01   -0.68933E-02   432   0.709E-01    0.472E-01
DAV:   3    -0.891353977747E+03    0.84396E-02   -0.22967E-02   456   0.547E-01    0.166E-01
DAV:   4    -0.891354141510E+03   -0.16376E-03   -0.10159E-02   448   0.263E-01    0.121E-01
DAV:   5    -0.891353981931E+03    0.15958E-03   -0.20979E-03   424   0.146E-01    0.503E-02
DAV:   6    -0.891353952231E+03    0.29700E-04   -0.23579E-04   272   0.562E-02
   1 F= -.89135395E+03 E0= -.89135395E+03  d E =-.120233E-31

  free  energy   TOTEN  =      -891.35395223 eV
  energy  without entropy=     -891.35395223  energy(sigma->0) =     -891.35395223
```

At this charge every ion could keep its nominal one. It started from the perfect crystal's positions, slightly shaken. In 11 steps F fell by 0.26 eV, E0 ended at −891.3540 eV, and the largest force ended at 0.032 eV/Å. Its electrons are even in number, and this run had no unpaired spins. The relaxation and the second sampling of k took 7 min of wall time on 16 CPU cores.

Its atoms are O 1 to 36, K 37 to 43, Sb 44 to 55, Ba 56, Au 57 to 58 and Tl 59 to 60. These are the relaxed atoms nearest to the defect, and any others that moved far.

| Atom | From the defect (Å) | Offset x, y, z (Å) | Moved (Å) |
|---|---|---|---|
| Ba56 (the defect's) | 0.00 | 0.00 0.00 0.00 | 0.03 |
| O11 | 2.65 | −1.81 −0.98 1.68 | 0.03 |
| O34 | 2.67 | 1.79 −0.99 1.72 | 0.03 |
| O24 | 2.68 | −0.06 2.07 1.71 | 0.03 |
| O15 | 2.74 | −1.35 −0.42 −2.35 | 0.02 |
| O13 | 2.89 | 1.43 −0.90 −2.35 | 0.04 |
| O14 | 2.97 | 0.42 1.76 −2.35 | 0.03 |
| Au58 | 3.47 | 0.12 −3.45 −0.41 | 0.02 |
| Tl60 | 3.48 | −1.48 3.03 −0.87 | 0.14 |
| Sb49 | 3.56 | 0.16 0.15 −3.55 | 0.04 |
| O36 | 3.61 | −0.03 −3.23 1.60 | 0.02 |
| O23 | 3.64 | 2.76 1.64 1.71 | 0.05 |
| O10 | 3.71 | −2.85 1.69 1.68 | 0.08 |
| K42 | 3.98 | 3.59 −1.71 −0.26 | 0.14 |

VASP's levels round the last filled one were these, in eV.

```
 k-point     1 :       0.1880   -0.1470   -0.2500
  band No.  band energies     occupation
    186       1.4420      2.00000
    187       1.4824      2.00000
    188       1.7816      2.00000
    189       1.8164      2.00000
    190       2.1445      2.00000
    191       2.4029      2.00000
    192       5.1663      0.00000
    193       5.3607      0.00000
    194       6.0587      0.00000
    195       6.2122      0.00000
    196       6.4764      0.00000
    197       6.6170      0.00000
```

The mean potential at the atoms differs from the perfect cell's so that −0.225 eV is added to each, and the perfect cell's highest filled level, 2.232 eV, is taken away. The shares are from VASP's projections on the atoms.

| Band | Level (eV) | Filling | Atoms spanned | Largest shares |
|---|---|---|---|---|
| 191 | −0.05 | 1.00 | 8.1 | Tl59 29%, Au58 13%, O23 7% |
| 192 | 2.71 | 0.00 | 38.5 | Sb52 7%, Au58 5%, Sb54 5% |

VASP's potentials at the atoms were these, in eV.

```
       1 -76.2052       2 -75.2038       3 -75.6676       4 -75.3723       5 -75.2003
       6 -75.2136       7 -75.2562       8 -75.4039       9 -75.3200      10 -75.3444
      11 -75.4877      12 -75.3033      13 -75.3241      14 -75.4075      15 -75.2094
      16 -75.3067      17 -75.5376      18 -75.3185      19 -75.2994      20 -75.3727
      21 -75.1589      22 -76.3325      23 -75.4425      24 -75.4456      25 -75.4084
      26 -76.2351      27 -75.2860      28 -75.3256      29 -75.3812      30 -75.5338
      31 -75.4514      32 -75.1808      33 -75.2559      34 -75.5102      35 -75.3025
      36 -76.3671      37 -12.4270      38 -12.3596      39 -12.5563      40 -12.4686
      41 -12.4538      42 -12.2524      43 -12.4722      44 -95.4094      45 -95.4628
      46 -95.3305      47 -95.5062      48 -95.3388      49 -95.3174      50 -95.4670
      51 -95.2675      52 -95.6588      53 -95.4117      54 -95.4874      55 -95.3971
      56 -40.3467      57 -74.4649      58 -74.9277      59 -90.5794      60 -90.7897
```

The point-charge model gives +0.245 eV for the images. Beyond 4.64 Å the 32 far atoms' potentials differ from the model's by −0.158 V, with a scatter of 0.070 V. So E_corr = 0.245 − (+1)(−0.158) = +0.404 eV.

E_defect − E_perfect = −891.3540 − (−864.1712) = −27.183 eV.

With the second sampling of k the same atoms gave this.

```
   1 F= -.89136241E+03 E0= -.89136241E+03  d E =-.292980E-36
```

There the difference is −891.3624 − (−864.1847) = −27.178 eV. The error bar is √(0.005² + 0.070² + 0.001²), which is rounded to 0.07 eV.

Against the pure elements, with E_F = 0, E_f = −27.183 + (0.404) + (−5.710) − (−26.195) + (+1)(1.845) = −4.45 ± 0.07 eV. It becomes −4.45 + (−3.30) − (−4.90) = −2.86 eV when fixed by the rival phases.

##### Charge 0

VASP printed this energy after each step of the relaxation, in eV, and then these last iterations.

```
   1 F= -.88514613E+03 E0= -.88514611E+03  d E =-.476848E-04  mag=     1.0007
   1 F= -.88465465E+03 E0= -.88465464E+03  d E =-.884655E+03  mag=     0.9998
   2 F= -.88601677E+03 E0= -.88601677E+03  d E =-.886017E+03  mag=     0.9997
   3 F= -.88587632E+03 E0= -.88587632E+03  d E =-.885876E+03  mag=     1.0000
   4 F= -.88619840E+03 E0= -.88619840E+03  d E =-.886198E+03  mag=     0.9999
   5 F= -.88617388E+03 E0= -.88617388E+03  d E =-.886174E+03  mag=     1.0000
   6 F= -.88623422E+03 E0= -.88623421E+03  d E =-.886234E+03  mag=     1.0000
   7 F= -.88622507E+03 E0= -.88622507E+03  d E =-.886225E+03  mag=     1.0000
   8 F= -.88623769E+03 E0= -.88623769E+03  d E =-.886238E+03  mag=     1.0000
   9 F= -.88623648E+03 E0= -.88623648E+03  d E =-.886236E+03  mag=     1.0000
  10 F= -.88623842E+03 E0= -.88623842E+03  d E =-.886238E+03  mag=     1.0000
   1 F= -.88623824E+03 E0= -.88623824E+03  d E =-.246640E-05  mag=     1.0000

       N       E                     dE             d eps       ncg     rms          rms(c)
...
DAV:   3    -0.886240674740E+03    0.10975E-01   -0.33128E-02  1144   0.746E-01    0.208E-01
DAV:   4    -0.886239805570E+03    0.86917E-03   -0.15319E-02   880   0.347E-01    0.188E-01
DAV:   5    -0.886238767182E+03    0.10384E-02   -0.42852E-03   896   0.195E-01    0.607E-02
DAV:   6    -0.886238430921E+03    0.33626E-03   -0.65720E-04   832   0.105E-01    0.418E-02
DAV:   7    -0.886238244199E+03    0.18672E-03   -0.87952E-04   776   0.120E-01    0.248E-02
DAV:   8    -0.886238239058E+03    0.51410E-05   -0.18595E-04   480   0.354E-02
   1 F= -.88623824E+03 E0= -.88623824E+03  d E =-.246640E-05  mag=     1.0000

  free  energy   TOTEN  =      -886.23823906 eV
  energy  without entropy=     -886.23823659  energy(sigma->0) =     -886.23823782
```

It started from PET-MAD's structure, with the bonds round one or two ions bent to hold the extra charge, slightly shaken. In 12 steps F fell by 1.09 eV, E0 ended at −886.2382 eV, and the largest force ended at 0.037 eV/Å. The cell's moment is 1.00 μB. The relaxation and the second sampling of k took 16 min of wall time on 16 CPU cores.

Its atoms are O 1 to 36, K 37 to 43, Sb 44 to 55, Ba 56, Au 57 to 58 and Tl 59 to 60. These are the relaxed atoms nearest to the defect, and any others that moved far or hold much spin, with the moments that VASP found in their spheres.

| Atom | From the defect (Å) | Offset x, y, z (Å) | Moved (Å) | Moment (μB) |
|---|---|---|---|---|
| Ba56 (the defect's) | 0.00 | 0.00 0.00 0.00 | 0.03 | 0.00 |
| O11 | 2.63 | −1.80 −0.93 1.68 | 0.03 | 0.03 |
| O34 | 2.66 | 1.81 −0.96 1.69 | 0.04 | 0.01 |
| O24 | 2.68 | −0.06 2.05 1.73 | 0.06 | 0.01 |
| O15 | 2.76 | −1.35 −0.40 −2.37 | 0.03 | 0.00 |
| O13 | 2.91 | 1.44 −0.89 −2.37 | 0.04 | 0.01 |
| O14 | 2.99 | 0.43 1.77 −2.37 | 0.03 | 0.01 |
| Au58 | 3.48 | 0.12 −3.45 −0.44 | 0.03 | 0.05 |
| Tl60 | 3.50 | −1.49 3.04 −0.86 | 0.14 | 0.01 |
| O36 | 3.58 | 0.00 −3.21 1.59 | 0.02 | 0.01 |
| Sb49 | 3.58 | 0.17 0.16 −3.57 | 0.04 | 0.01 |
| O23 | 3.65 | 2.77 1.66 1.70 | 0.04 | 0.01 |
| O10 | 3.75 | −2.86 1.74 1.70 | 0.03 | 0.01 |
| K42 | 4.01 | 3.62 −1.71 −0.26 | 0.17 | 0.00 |

VASP's levels round the last filled one were these, in eV.

```
 spin component 1
 k-point     1 :       0.1880   -0.1470   -0.2500
  band No.  band energies     occupation
    187       1.5031      1.00000
    188       1.7916      1.00000
    189       1.8018      1.00000
    190       2.1017      1.00000
    191       2.3583      1.00000
    192       5.0566      0.99998
    193       5.2982      0.00000
    194       5.9568      0.00000
    195       6.1424      0.00000
    196       6.4502      0.00000
    197       6.5477      0.00000
    198       6.6359      0.00000
 spin component 2
 k-point     1 :       0.1880   -0.1470   -0.2500
  band No.  band energies     occupation
    186       1.4980      1.00000
    187       1.5408      1.00000
    188       1.8189      1.00000
    189       1.8422      1.00000
    190       2.1319      1.00000
    191       2.3930      1.00000
    192       5.1727      0.00002
    193       5.3762      0.00000
    194       6.0194      0.00000
    195       6.1960      0.00000
    196       6.5032      0.00000
    197       6.6072      0.00000
```

The mean potential at the atoms differs from the perfect cell's so that −0.272 eV is added to each, and the perfect cell's highest filled level, 2.232 eV, is taken away. The shares are from VASP's projections on the atoms.

| Spin | Band | Level (eV) | Filling | Atoms spanned | Largest shares |
|---|---|---|---|---|---|
| up | 192 | 2.55 | 1.00 | 33 | Sb52 9%, Au58 7%, Au57 5% |
| up | 193 | 2.79 | 0.00 | 44.6 | Sb47 5%, Sb45 4%, Sb53 4% |
| down | 191 | −0.11 | 1.00 | 8.4 | Tl59 27%, Au58 16%, Au57 8% |
| down | 192 | 2.67 | 0.00 | 40.8 | Sb52 6%, Au58 6%, Au57 5% |

The orbital that holds the electron, or part of it, spans 33 atoms and lies near the conduction band's edge, so the electron has gone to the band. From this start the defect doesn't localise that carrier, so this isn't counted as a charge state of its own. The carrier is taken as free, which leaves out any weaker binding.

##### Its transition levels

Only charge +1 counts as a state of its own, so no level is found.

#### The N-on-O substitute, on site O36

##### Charge +1, with two parallel spins

VASP printed this energy after each step of the relaxation, in eV, and then these last iterations.

```
   1 F= -.86573905E+03 E0= -.86573905E+03  d E =-.942168E-13  mag=     2.0000
   1 F= -.86577361E+03 E0= -.86577361E+03  d E =-.865774E+03  mag=     2.0000
   2 F= -.86593195E+03 E0= -.86593195E+03  d E =-.865932E+03  mag=     2.0000
   3 F= -.86591952E+03 E0= -.86591952E+03  d E =-.865920E+03  mag=     2.0000
   4 F= -.86597710E+03 E0= -.86597710E+03  d E =-.865977E+03  mag=     2.0000
   5 F= -.86597652E+03 E0= -.86597652E+03  d E =-.865977E+03  mag=     2.0000
   6 F= -.86599672E+03 E0= -.86599672E+03  d E =-.865997E+03  mag=     2.0000
   7 F= -.86599265E+03 E0= -.86599265E+03  d E =-.865993E+03  mag=     2.0000
   8 F= -.86600073E+03 E0= -.86600073E+03  d E =-.866001E+03  mag=     2.0000
   9 F= -.86599972E+03 E0= -.86599972E+03  d E =-.866000E+03  mag=     2.0000
  10 F= -.86600146E+03 E0= -.86600146E+03  d E =-.866001E+03  mag=     2.0000
   1 F= -.86600109E+03 E0= -.86600109E+03  d E =-.799270E-12  mag=     2.0000
   1 F= -.86600171E+03 E0= -.86600171E+03  d E =-.396209E-11  mag=     2.0000

       N       E                     dE             d eps       ncg     rms          rms(c)
DAV:   1    -0.866015430254E+03   -0.86602E+03   -0.64800E-01   816   0.223E+00    0.592E-01
DAV:   2    -0.866006568308E+03    0.88619E-02   -0.37014E-02   832   0.523E-01    0.366E-01
DAV:   3    -0.866001713933E+03    0.48544E-02   -0.14380E-02   896   0.449E-01    0.125E-01
DAV:   4    -0.866001892972E+03   -0.17904E-03   -0.53207E-03   888   0.181E-01    0.107E-01
DAV:   5    -0.866001756815E+03    0.13616E-03   -0.16167E-03   832   0.119E-01    0.471E-02
DAV:   6    -0.866001706649E+03    0.50166E-04   -0.15166E-04   488   0.498E-02
   1 F= -.86600171E+03 E0= -.86600171E+03  d E =-.396209E-11  mag=     2.0000

  free  energy   TOTEN  =      -866.00170665 eV
  energy  without entropy=     -866.00170665  energy(sigma->0) =     -866.00170665
```

It has 2 holes more than the nominal charges would give. It started from the neutral state's atoms. In 13 steps F fell by 0.26 eV, E0 ended at −866.0017 eV, and the largest force ended at 0.024 eV/Å. The cell's moment was held at 2.00 μB. The relaxation and the second sampling of k took 17 min of wall time on 16 CPU cores.

Its atoms are N 1, O 2 to 36, K 37 to 44, Sb 45 to 56, Au 57 to 58 and Tl 59 to 60. These are the relaxed atoms nearest to the defect, and any others that moved far or hold much spin, with the moments that VASP found in their spheres.

| Atom | From the defect (Å) | Offset x, y, z (Å) | Moved (Å) | Moment (μB) |
|---|---|---|---|---|
| N1 (the defect's) | 0.00 | 0.00 0.00 0.00 | 0.16 | 0.56 |
| Au58 | 1.94 | 0.12 −0.26 −1.91 | 0.06 | 0.23 |
| Sb53 | 2.12 | −1.58 0.60 1.28 | 0.07 | −0.01 |
| Sb55 | 2.14 | 1.63 0.56 1.27 | 0.07 | −0.01 |
| O31 | 2.58 | 0.02 1.06 2.36 | 0.09 | 0.01 |
| O12 | 2.86 | −1.79 2.22 0.16 | 0.07 | 0.01 |
| O35 | 2.90 | 1.85 2.23 0.20 | 0.09 | 0.01 |
| O23 | 2.97 | −2.93 −0.46 0.15 | 0.11 | 0.00 |
| O36 | 2.99 | 2.95 −0.47 0.19 | 0.07 | 0.01 |
| O18 | 3.17 | −1.86 −1.06 2.34 | 0.05 | 0.01 |
| O29 | 3.21 | 1.83 −1.07 2.41 | 0.07 | 0.01 |
| Tl59 | 3.45 | −0.02 −3.10 −1.51 | 0.20 | 0.26 |
| K40 | 3.51 | 0.05 3.17 −1.50 | 0.07 | 0.00 |
| Au57 | 3.54 | −2.98 −0.44 −1.87 | 0.06 | 0.03 |

VASP's levels round the last filled one were these, in eV.

```
 spin component 1
 k-point     1 :       0.1880   -0.1470   -0.2500
  band No.  band energies     occupation
    185       1.1735      1.00000
    186       1.2566      1.00000
    187       1.5214      1.00000
    188       1.5884      1.00000
    189       1.9304      1.00000
    190       2.1816      1.00000
    191       5.0629      0.00000
    192       5.2314      0.00000
    193       5.9809      0.00000
    194       6.0826      0.00000
    195       6.3483      0.00000
    196       6.4346      0.00000
 spin component 2
 k-point     1 :       0.1880   -0.1470   -0.2500
  band No.  band energies     occupation
    183       1.0746      1.00000
    184       1.2409      1.00000
    185       1.2803      1.00000
    186       1.5929      1.00000
    187       1.6454      1.00000
    188       2.0561      1.00000
    189       2.5016      0.00000
    190       3.1890      0.00000
    191       5.1144      0.00000
    192       5.3076      0.00000
    193       6.0385      0.00000
    194       6.2532      0.00000
```

The mean potential at the atoms differs from the perfect cell's so that +0.007 eV is added to each, and the perfect cell's highest filled level, 2.232 eV, is taken away. The shares are from VASP's projections on the atoms.

| Spin | Band | Level (eV) | Filling | Atoms spanned | Largest shares |
|---|---|---|---|---|---|
| up | 190 | −0.04 | 1.00 | 11.1 | Tl59 20%, Tl60 13%, Au57 11% |
| up | 191 | 2.84 | 0.00 | 50.4 | Sb53 4%, Sb46 4%, Sb55 3% |
| down | 188 | −0.17 | 1.00 | 8.6 | Tl60 27%, Au57 16%, O26 7% |
| down | 189 | 0.28 | 0.00 | 8.1 | Tl59 29%, Au58 15%, O24 7% |
| down | 190 | 0.96 | 0.00 | 3 | N1 53%, Au58 21%, Tl59 6% |

VASP's potentials at the atoms were these, in eV.

```
       1 -69.0744       2 -76.4066       3 -75.3492       4 -75.7908       5 -75.5727
       6 -75.5045       7 -75.5168       8 -75.4034       9 -75.5833      10 -75.5122
      11 -75.8083      12 -75.4606      13 -75.7379      14 -75.3930      15 -75.5865
      16 -75.2345      17 -75.6512      18 -75.7120      19 -75.4685      20 -75.4220
      21 -75.4779      22 -75.2748      23 -76.4351      24 -75.9409      25 -75.5091
      26 -75.7781      27 -76.4404      28 -75.6807      29 -75.5326      30 -75.5558
      31 -75.6091      32 -75.6681      33 -75.4471      34 -75.5700      35 -75.5536
      36 -75.4145      37 -12.7671      38 -12.6775      39 -12.8288      40 -12.2459
      41 -12.8449      42 -12.7458      43 -12.3262      44 -12.6734      45 -95.6697
      46 -95.6290      47 -95.5683      48 -95.6547      49 -95.5496      50 -95.4258
      51 -95.6848      52 -95.4267      53 -95.6869      54 -95.6796      55 -95.5526
      56 -95.6297      57 -74.7371      58 -75.9904      59 -91.7604      60 -90.9371
```

The point-charge model gives +0.245 eV for the images. Beyond 4.64 Å the 36 far atoms' potentials differ from the model's by +0.081 V, with a scatter of 0.066 V. So E_corr = 0.245 − (+1)(0.081) = +0.164 eV.

E_defect − E_perfect = −866.0017 − (−864.1712) = −1.830 eV.

With the second sampling of k the same atoms gave this.

```
   1 F= -.86601359E+03 E0= -.86601359E+03  d E =-.124736E-24  mag=     2.0000
```

There the difference is −866.0136 − (−864.1847) = −1.829 eV. The error bar is √(0.002² + 0.066² + 0.001²), which is rounded to 0.07 eV.

Against the pure elements, with E_F = 0, E_f = −1.830 + (0.164) + (−5.676) − (−8.919) + (+1)(1.845) = 3.42 ± 0.07 eV. It becomes 3.42 + (−0.78) − (0.00) = 2.64 eV when fixed by the rival phases.

##### Charge +1, another start, started with one Tl oxidised by two

VASP printed this energy after each step of the relaxation, in eV, and then these last iterations.

```
   1 F= -.85574306E+03 E0= -.85574306E+03  d E =-.595941E-11
   1 F= -.86119094E+03 E0= -.86119094E+03  d E =-.861191E+03
   2 F= -.86376392E+03 E0= -.86376392E+03  d E =-.863764E+03
   3 F= -.86416786E+03 E0= -.86416786E+03  d E =-.864168E+03
   4 F= -.86473498E+03 E0= -.86473498E+03  d E =-.864735E+03
   5 F= -.86497426E+03 E0= -.86497426E+03  d E =-.864974E+03
   6 F= -.86514907E+03 E0= -.86514907E+03  d E =-.865149E+03
   7 F= -.86519578E+03 E0= -.86519578E+03  d E =-.865196E+03
   8 F= -.86560274E+03 E0= -.86560274E+03  d E =-.865603E+03
   9 F= -.86559043E+03 E0= -.86559043E+03  d E =-.865590E+03
  10 F= -.86579213E+03 E0= -.86579213E+03  d E =-.865792E+03
  11 F= -.86576646E+03 E0= -.86576646E+03  d E =-.865766E+03
  12 F= -.86586279E+03 E0= -.86586279E+03  d E =-.865863E+03
  13 F= -.86585284E+03 E0= -.86585284E+03  d E =-.865853E+03
  14 F= -.86588254E+03 E0= -.86588254E+03  d E =-.865883E+03
  15 F= -.86585237E+03 E0= -.86585237E+03  d E =-.865852E+03
  16 F= -.86589802E+03 E0= -.86589802E+03  d E =-.865898E+03
  17 F= -.86589562E+03 E0= -.86589562E+03  d E =-.865896E+03
  18 F= -.86590452E+03 E0= -.86590452E+03  d E =-.865905E+03
  19 F= -.86590340E+03 E0= -.86590340E+03  d E =-.865903E+03
  20 F= -.86590896E+03 E0= -.86590896E+03  d E =-.865909E+03
  21 F= -.86590544E+03 E0= -.86590544E+03  d E =-.865905E+03
  22 F= -.86591097E+03 E0= -.86591097E+03  d E =-.865911E+03
  23 F= -.86590859E+03 E0= -.86590859E+03  d E =-.865909E+03
  24 F= -.86591278E+03 E0= -.86591278E+03  d E =-.865913E+03
   1 F= -.86591197E+03 E0= -.86591197E+03  d E =-.998895E-30

       N       E                     dE             d eps       ncg     rms          rms(c)
...
DAV:   3    -0.865913661135E+03    0.65868E-01   -0.19368E-01   480   0.162E+00    0.786E-01
DAV:   4    -0.865914169780E+03   -0.50864E-03   -0.93341E-02   440   0.832E-01    0.470E-01
DAV:   5    -0.865912485629E+03    0.16842E-02   -0.20478E-02   440   0.452E-01    0.214E-01
DAV:   6    -0.865912085568E+03    0.40006E-03   -0.33054E-03   456   0.199E-01    0.118E-01
DAV:   7    -0.865911978099E+03    0.10747E-03   -0.12328E-03   432   0.121E-01    0.521E-02
DAV:   8    -0.865911970377E+03    0.77216E-05   -0.33341E-04   256   0.558E-02
   1 F= -.86591197E+03 E0= -.86591197E+03  d E =-.998895E-30

  free  energy   TOTEN  =      -865.91197038 eV
  energy  without entropy=     -865.91197038  energy(sigma->0) =     -865.91197038
```

It has 2 holes more than the nominal charges would give. It started from the atoms of charge 0, with that cation's neighbours drawn in. In 26 steps F fell by 10.17 eV, E0 ended at −865.9120 eV, and the largest force ended at 0.112 eV/Å. Its electrons are even in number, and this run had no unpaired spins. The relaxation and the second sampling of k took 22 min of wall time on 16 CPU cores.

Its atoms are N 1, O 2 to 36, K 37 to 44, Sb 45 to 56, Au 57 to 58 and Tl 59 to 60. These are the relaxed atoms nearest to the defect, and any others that moved far.

| Atom | From the defect (Å) | Offset x, y, z (Å) | Moved (Å) |
|---|---|---|---|
| N1 (the defect's) | 0.00 | 0.00 0.00 0.00 | 0.10 |
| Au58 | 1.96 | 0.09 −0.17 −1.95 | 0.11 |
| Sb53 | 2.05 | −1.53 0.68 1.18 | 0.11 |
| Sb55 | 2.07 | 1.59 0.63 1.16 | 0.13 |
| O31 | 2.58 | 0.04 1.19 2.29 | 0.16 |
| O12 | 2.94 | −1.80 2.32 0.06 | 0.14 |
| O23 | 2.97 | −2.95 −0.36 0.09 | 0.15 |
| O35 | 2.99 | 1.88 2.32 0.09 | 0.16 |
| O36 | 2.99 | 2.97 −0.38 0.12 | 0.10 |
| Tl59 | 2.99 | 0.01 −2.72 −1.25 | 0.62 |
| O18 | 3.10 | −1.86 −0.95 2.29 | 0.09 |
| O29 | 3.15 | 1.85 −0.96 2.36 | 0.10 |
| O11 | 3.53 | 1.81 −3.03 0.09 | 0.15 |
| O24 | 3.54 | −1.77 −3.07 0.08 | 0.18 |
| O13 | 5.03 | 0.01 −5.03 −0.06 | 0.46 |

VASP's levels round the last filled one were these, in eV.

```
 k-point     1 :       0.1880   -0.1470   -0.2500
  band No.  band energies     occupation
    184       1.2519      2.00000
    185       1.2988      2.00000
    186       1.5676      2.00000
    187       1.6638      2.00000
    188       1.9890      2.00000
    189       2.1192      2.00000
    190       2.7291      0.00000
    191       5.1257      0.00000
    192       5.3133      0.00000
    193       6.0359      0.00000
    194       6.2837      0.00000
    195       6.3825      0.00000
```

The mean potential at the atoms differs from the perfect cell's so that +0.020 eV is added to each, and the perfect cell's highest filled level, 2.232 eV, is taken away. The shares are from VASP's projections on the atoms.

| Band | Level (eV) | Filling | Atoms spanned | Largest shares |
|---|---|---|---|---|
| 189 | −0.09 | 1.00 | 9.3 | Tl60 22%, Au57 15%, N1 13% |
| 190 | 0.52 | 0.00 | 7.2 | Tl59 30%, Au58 17%, N1 8% |

VASP's potentials at the atoms were these, in eV.

```
       1 -68.1246       2 -76.3789       3 -75.3156       4 -75.7488       5 -75.4937
       6 -75.6173       7 -75.6591       8 -75.3262       9 -75.5355      10 -75.4879
      11 -76.2227      12 -75.4133      13 -75.9412      14 -75.3717      15 -75.5925
      16 -75.2360      17 -75.7850      18 -75.5608      19 -75.5275      20 -75.4058
      21 -75.4443      22 -75.2644      23 -76.3985      24 -76.2838      25 -75.5598
      26 -75.7272      27 -76.3567      28 -75.5899      29 -75.4467      30 -75.4869
      31 -75.5056      32 -75.5763      33 -75.4194      34 -75.5335      35 -75.5122
      36 -75.3956      37 -12.8719      38 -12.7938      39 -12.8443      40 -12.1922
      41 -12.9485      42 -12.7585      43 -12.2136      44 -12.6679      45 -95.7595
      46 -95.5880      47 -95.6439      48 -95.6054      49 -95.6162      50 -95.4098
      51 -95.7370      52 -95.4022      53 -95.4804      54 -95.6076      55 -95.3992
      56 -95.6031      57 -74.7535      58 -75.9714      59 -92.5449      60 -90.9310
```

The point-charge model gives +0.245 eV for the images. Beyond 4.64 Å the 36 far atoms' potentials differ from the model's by +0.088 V, with a scatter of 0.101 V. So E_corr = 0.245 − (+1)(0.088) = +0.158 eV.

E_defect − E_perfect = −865.9120 − (−864.1712) = −1.741 eV.

With the second sampling of k the same atoms gave this.

```
   1 F= -.86591328E+03 E0= -.86591328E+03  d E =-.145834E-16
```

There the difference is −865.9133 − (−864.1847) = −1.729 eV. The error bar is √(0.012² + 0.101² + 0.003²), which is rounded to 0.10 eV.

Against the pure elements, with E_F = 0, E_f = −1.741 + (0.158) + (−5.676) − (−8.919) + (+1)(1.845) = 3.50 ± 0.10 eV. It becomes 3.50 + (−0.78) − (0.00) = 2.73 eV when fixed by the rival phases. The first start shown for this charge has a formation energy lower by 0.083 eV, and that one counts.

##### Charge 0

VASP printed this energy after each step of the relaxation, in eV, and then these last iterations.

```
   1 F= -.86306946E+03 E0= -.86306946E+03  d E =-.106048E-34  mag=     1.0000
   1 F= -.86290263E+03 E0= -.86290263E+03  d E =-.862903E+03  mag=     1.0000
   2 F= -.86349214E+03 E0= -.86349214E+03  d E =-.863492E+03  mag=     1.0000
   3 F= -.86348324E+03 E0= -.86348324E+03  d E =-.863483E+03  mag=     1.0000
   4 F= -.86362870E+03 E0= -.86362870E+03  d E =-.863629E+03  mag=     1.0000
   5 F= -.86359297E+03 E0= -.86359297E+03  d E =-.863593E+03  mag=     1.0000
   6 F= -.86366020E+03 E0= -.86366020E+03  d E =-.863660E+03  mag=     1.0000
   7 F= -.86365384E+03 E0= -.86365384E+03  d E =-.863654E+03  mag=     1.0000
   8 F= -.86366324E+03 E0= -.86366324E+03  d E =-.863663E+03  mag=     1.0000
   9 F= -.86366215E+03 E0= -.86366215E+03  d E =-.863662E+03  mag=     1.0000
  10 F= -.86366366E+03 E0= -.86366366E+03  d E =-.863664E+03  mag=     1.0000
   1 F= -.86366321E+03 E0= -.86366321E+03  d E =-.917373E-13  mag=     1.0000
   1 F= -.86366347E+03 E0= -.86366347E+03  d E =-.941051E-13  mag=     1.0000

       N       E                     dE             d eps       ncg     rms          rms(c)
DAV:   1    -0.863670846690E+03   -0.86367E+03   -0.40237E-01   828   0.161E+00    0.435E-01
DAV:   2    -0.863665541190E+03    0.53055E-02   -0.23282E-02   840   0.401E-01    0.272E-01
DAV:   3    -0.863663585500E+03    0.19557E-02   -0.69367E-03   856   0.277E-01    0.118E-01
DAV:   4    -0.863663514337E+03    0.71163E-04   -0.22669E-03   896   0.133E-01    0.701E-02
DAV:   5    -0.863663471280E+03    0.43057E-04   -0.59810E-04   776   0.730E-02
   1 F= -.86366347E+03 E0= -.86366347E+03  d E =-.941051E-13  mag=     1.0000

  free  energy   TOTEN  =      -863.66347128 eV
  energy  without entropy=     -863.66347128  energy(sigma->0) =     -863.66347128
```

It has 1 hole more than the nominal charges would give. It started from PET-MAD's structure, with the bonds round one or two ions bent to hold the extra charge, slightly shaken. In 13 steps F fell by 0.59 eV, E0 ended at −863.6635 eV, and the largest force ended at 0.019 eV/Å. The cell's moment is 1.00 μB. The relaxation and the second sampling of k took 16 min of wall time on 16 CPU cores.

Its atoms are N 1, O 2 to 36, K 37 to 44, Sb 45 to 56, Au 57 to 58 and Tl 59 to 60. These are the relaxed atoms nearest to the defect, and any others that moved far or hold much spin, with the moments that VASP found in their spheres.

| Atom | From the defect (Å) | Offset x, y, z (Å) | Moved (Å) | Moment (μB) |
|---|---|---|---|---|
| N1 (the defect's) | 0.00 | 0.00 0.00 0.00 | 0.13 | 0.54 |
| Au58 | 1.94 | 0.13 −0.25 −1.91 | 0.02 | 0.14 |
| Sb53 | 2.13 | −1.60 0.58 1.28 | 0.02 | −0.01 |
| Sb55 | 2.13 | 1.61 0.54 1.28 | 0.02 | −0.01 |
| O31 | 2.59 | 0.00 1.04 2.37 | 0.03 | 0.01 |
| O12 | 2.87 | −1.81 2.22 0.18 | 0.03 | 0.01 |
| O35 | 2.89 | 1.83 2.23 0.24 | 0.03 | 0.01 |
| O23 | 2.99 | −2.94 −0.50 0.16 | 0.07 | 0.00 |
| O36 | 3.01 | 2.96 −0.47 0.24 | 0.08 | 0.00 |
| O18 | 3.21 | −1.90 −1.05 2.37 | 0.01 | 0.00 |
| O29 | 3.23 | 1.82 −1.07 2.45 | 0.01 | 0.00 |
| K40 | 3.50 | 0.04 3.16 −1.50 | 0.02 | 0.00 |
| Au57 | 3.56 | −3.00 −0.46 −1.86 | 0.05 | 0.00 |
| O11 | 3.63 | 1.79 −3.15 0.22 | 0.03 | 0.00 |

VASP's levels round the last filled one were these, in eV.

```
 spin component 1
 k-point     1 :       0.1880   -0.1470   -0.2500
  band No.  band energies     occupation
    185       1.2345      1.00000
    186       1.2872      1.00000
    187       1.5551      1.00000
    188       1.6157      1.00000
    189       1.9167      1.00000
    190       2.1833      1.00000
    191       5.0244      0.00000
    192       5.2467      0.00000
    193       5.9590      0.00000
    194       6.1492      0.00000
    195       6.3496      0.00000
    196       6.4642      0.00000
 spin component 2
 k-point     1 :       0.1880   -0.1470   -0.2500
  band No.  band energies     occupation
    184       1.2435      1.00000
    185       1.3153      1.00000
    186       1.5663      1.00000
    187       1.6793      1.00000
    188       1.9212      1.00000
    189       2.1926      1.00000
    190       3.2728      0.00000
    191       5.0423      0.00000
    192       5.3013      0.00000
    193       5.9782      0.00000
    194       6.2068      0.00000
    195       6.3759      0.00000
```

The mean potential at the atoms differs from the perfect cell's so that −0.023 eV is added to each, and the perfect cell's highest filled level, 2.232 eV, is taken away. The shares are from VASP's projections on the atoms.

| Spin | Band | Level (eV) | Filling | Atoms spanned | Largest shares |
|---|---|---|---|---|---|
| up | 190 | −0.07 | 1.00 | 9 | Tl59 26%, Au58 13%, Au57 8% |
| up | 191 | 2.77 | 0.00 | 40.6 | Sb46 6%, Sb48 5%, Sb56 4% |
| down | 189 | −0.06 | 1.00 | 9.2 | Tl59 25%, Au58 13%, Au57 9% |
| down | 190 | 1.02 | 0.00 | 2.8 | N1 54%, Au58 25% |

E_defect − E_perfect = −863.6635 − (−864.1712) = 0.508 eV.

With the second sampling of k the same atoms gave this.

```
   1 F= -.86367929E+03 E0= -.86367929E+03  d E =-.546453E-28  mag=     1.0000
```

There the difference is −863.6793 − (−864.1847) = 0.505 eV. The error bar is √(0.002² + 0.001²), which is rounded to 0.01 eV.

Against the pure elements, with E_F = 0, E_f = 0.508 + (−5.676) − (−8.919) = 3.75 ± 0.01 eV. It becomes 3.75 + (−0.78) − (0.00) = 2.97 eV when fixed by the rival phases.

##### Charge −1

VASP printed this energy after each step of the relaxation, in eV, and then these last iterations.

```
   1 F= -.86024541E+03 E0= -.86024541E+03  d E =-.145053E-27
   1 F= -.85935113E+03 E0= -.85935113E+03  d E =-.859351E+03
   2 F= -.86067056E+03 E0= -.86067056E+03  d E =-.860671E+03
   3 F= -.86059270E+03 E0= -.86059270E+03  d E =-.860593E+03
   4 F= -.86074962E+03 E0= -.86074962E+03  d E =-.860750E+03
   5 F= -.86073920E+03 E0= -.86073920E+03  d E =-.860739E+03
   6 F= -.86076540E+03 E0= -.86076540E+03  d E =-.860765E+03
   7 F= -.86075983E+03 E0= -.86075983E+03  d E =-.860760E+03
   8 F= -.86076903E+03 E0= -.86076903E+03  d E =-.860769E+03
   9 F= -.86076811E+03 E0= -.86076811E+03  d E =-.860768E+03
  10 F= -.86076941E+03 E0= -.86076941E+03  d E =-.860769E+03
   1 F= -.86076912E+03 E0= -.86076912E+03  d E =-.625397E-22

       N       E                     dE             d eps       ncg     rms          rms(c)
DAV:   1    -0.860793361510E+03   -0.86079E+03   -0.10782E+00   408   0.279E+00    0.752E-01
DAV:   2    -0.860776886877E+03    0.16475E-01   -0.66289E-02   408   0.740E-01    0.471E-01
DAV:   3    -0.860769350746E+03    0.75361E-02   -0.21990E-02   448   0.520E-01    0.200E-01
DAV:   4    -0.860769293274E+03    0.57472E-04   -0.95320E-03   448   0.262E-01    0.116E-01
DAV:   5    -0.860769148111E+03    0.14516E-03   -0.15598E-03   432   0.132E-01    0.493E-02
DAV:   6    -0.860769117173E+03    0.30938E-04   -0.22798E-04   280   0.486E-02
   1 F= -.86076912E+03 E0= -.86076912E+03  d E =-.625397E-22

  free  energy   TOTEN  =      -860.76911717 eV
  energy  without entropy=     -860.76911717  energy(sigma->0) =     -860.76911717
```

At this charge every ion could keep its nominal one. It started from the perfect crystal's positions, slightly shaken. In 12 steps F fell by 0.52 eV, E0 ended at −860.7691 eV, and the largest force ended at 0.044 eV/Å. Its electrons are even in number, and this run had no unpaired spins. The relaxation and the second sampling of k took 12 min of wall time on 16 CPU cores.

Its atoms are N 1, O 2 to 36, K 37 to 44, Sb 45 to 56, Au 57 to 58 and Tl 59 to 60. These are the relaxed atoms nearest to the defect, and any others that moved far.

| Atom | From the defect (Å) | Offset x, y, z (Å) | Moved (Å) |
|---|---|---|---|
| N1 (the defect's) | 0.00 | 0.00 0.00 0.00 | 0.09 |
| Au58 | 1.99 | 0.14 −0.09 −1.98 | 0.04 |
| Sb53 | 2.03 | −1.53 0.71 1.13 | 0.07 |
| Sb55 | 2.03 | 1.55 0.66 1.14 | 0.06 |
| O31 | 2.61 | 0.00 1.17 2.34 | 0.06 |
| O23 | 2.98 | −2.96 −0.36 0.05 | 0.08 |
| O12 | 3.00 | −1.82 2.38 0.06 | 0.04 |
| O36 | 3.00 | 2.98 −0.34 0.15 | 0.10 |
| O35 | 3.01 | 1.84 2.38 0.12 | 0.04 |
| O18 | 3.13 | −1.94 −0.89 2.28 | 0.06 |
| O29 | 3.15 | 1.86 −0.91 2.38 | 0.05 |
| Tl59 | 3.45 | −0.09 −3.02 −1.65 | 0.10 |
| O11 | 3.51 | 1.79 −3.01 0.13 | 0.03 |
| O24 | 3.57 | −1.81 −3.07 0.16 | 0.04 |

VASP's levels round the last filled one were these, in eV.

```
 k-point     1 :       0.1880   -0.1470   -0.2500
  band No.  band energies     occupation
    185       1.3850      2.00000
    186       1.5880      2.00000
    187       1.8394      2.00000
    188       1.9121      2.00000
    189       2.3602      2.00000
    190       2.6963      2.00000
    191       4.9246      0.00000
    192       5.4182      0.00000
    193       5.8860      0.00000
    194       6.1451      0.00000
    195       6.3570      0.00000
    196       6.5195      0.00000
```

The mean potential at the atoms differs from the perfect cell's so that −0.033 eV is added to each, and the perfect cell's highest filled level, 2.232 eV, is taken away. The shares are from VASP's projections on the atoms.

| Band | Level (eV) | Filling | Atoms spanned | Largest shares |
|---|---|---|---|---|
| 190 | 0.43 | 1.00 | 3.2 | N1 47%, Au58 29%, O31 4% |
| 191 | 2.66 | 0.00 | 30.1 | Sb46 7%, Sb48 6%, Sb56 5% |

VASP's potentials at the atoms were these, in eV.

```
       1 -67.3334       2 -76.5904       3 -75.6316       4 -75.9975       5 -75.2676
       6 -75.3126       7 -75.3438       8 -75.6940       9 -75.8789      10 -75.7658
      11 -75.4164      12 -75.1734      13 -75.3500      14 -75.6169      15 -75.7257
      16 -75.4714      17 -75.3990      18 -75.4021      19 -75.3874      20 -75.6858
      21 -75.7125      22 -75.5215      23 -76.2153      24 -75.4875      25 -75.3893
      26 -75.7441      27 -76.4107      28 -75.6703      29 -75.2196      30 -75.2814
      31 -75.1354      32 -75.8569      33 -75.6181      34 -75.6816      35 -75.2406
      36 -75.1628      37 -12.7967      38 -12.8769      39 -13.0212      40 -12.4300
      41 -12.9220      42 -12.8358      43 -12.6022      44 -12.8438      45 -95.4395
      46 -95.9595      47 -95.3679      48 -95.9186      49 -95.3883      50 -95.7289
      51 -95.5306      52 -95.7155      53 -95.2902      54 -95.8651      55 -95.1504
      56 -95.8581      57 -74.7201      58 -74.7886      59 -90.7598      60 -91.1048
```

The point-charge model gives +0.245 eV for the images. Beyond 4.64 Å the 36 far atoms' potentials differ from the model's by −0.044 V, with a scatter of 0.050 V. So E_corr = 0.245 − (−1)(−0.044) = +0.202 eV.

E_defect − E_perfect = −860.7691 − (−864.1712) = 3.402 eV.

With the second sampling of k the same atoms gave this.

```
   1 F= -.86077916E+03 E0= -.86077916E+03  d E =-.233973E-26
```

There the difference is −860.7792 − (−864.1847) = 3.406 eV. The error bar is √(0.003² + 0.050² + 0.001²), which is rounded to 0.05 eV.

Against the pure elements, with E_F = 0, E_f = 3.402 + (0.202) + (−5.676) − (−8.919) + (−1)(1.845) = 5.00 ± 0.05 eV. It becomes 5.00 + (−0.78) − (0.00) = 4.23 eV when fixed by the rival phases.

##### Its transition levels

Its lowest states cross where E_F = (3.75 − (3.42))/1 = 0.33 eV, from +1 to 0 and E_F = (5.00 − (3.75))/1 = 1.25 eV, from 0 to −1.

#### The F-on-O substitute, on site O15

##### Charge +1

VASP printed this energy after each step of the relaxation, in eV, and then these last iterations.

```
   1 F= -.86467079E+03 E0= -.86467079E+03  d E =-.224740E-25
   1 F= -.86490561E+03 E0= -.86490561E+03  d E =-.864906E+03
   2 F= -.86534285E+03 E0= -.86534285E+03  d E =-.865343E+03
   3 F= -.86535042E+03 E0= -.86535042E+03  d E =-.865350E+03
   4 F= -.86552849E+03 E0= -.86552849E+03  d E =-.865528E+03
   5 F= -.86554380E+03 E0= -.86554380E+03  d E =-.865544E+03
   6 F= -.86557343E+03 E0= -.86557343E+03  d E =-.865573E+03
   7 F= -.86557531E+03 E0= -.86557531E+03  d E =-.865575E+03
   8 F= -.86559926E+03 E0= -.86559926E+03  d E =-.865599E+03
   9 F= -.86559552E+03 E0= -.86559552E+03  d E =-.865596E+03
  10 F= -.86560255E+03 E0= -.86560255E+03  d E =-.865603E+03
  11 F= -.86560221E+03 E0= -.86560221E+03  d E =-.865602E+03
  12 F= -.86560292E+03 E0= -.86560292E+03  d E =-.865603E+03
   1 F= -.86560266E+03 E0= -.86560266E+03  d E =-.511650E-14

       N       E                     dE             d eps       ncg     rms          rms(c)
DAV:   1    -0.865621074618E+03   -0.86562E+03   -0.88363E-01   416   0.268E+00    0.653E-01
DAV:   2    -0.865609859722E+03    0.11215E-01   -0.56947E-02   424   0.659E-01    0.425E-01
DAV:   3    -0.865602953699E+03    0.69060E-02   -0.14659E-02   464   0.520E-01    0.166E-01
DAV:   4    -0.865602886321E+03    0.67378E-04   -0.10085E-02   440   0.279E-01    0.119E-01
DAV:   5    -0.865602683709E+03    0.20261E-03   -0.17581E-03   456   0.142E-01    0.461E-02
DAV:   6    -0.865602658444E+03    0.25265E-04   -0.23660E-04   256   0.578E-02
   1 F= -.86560266E+03 E0= -.86560266E+03  d E =-.511650E-14

  free  energy   TOTEN  =      -865.60265844 eV
  energy  without entropy=     -865.60265844  energy(sigma->0) =     -865.60265844
```

At this charge every ion could keep its nominal one. It started from the perfect crystal's positions, slightly shaken. In 14 steps F fell by 0.93 eV, E0 ended at −865.6027 eV, and the largest force ended at 0.033 eV/Å. Its electrons are even in number, and this run had no unpaired spins. The relaxation and the second sampling of k took 11 min of wall time on 16 CPU cores.

Its atoms are O 1 to 35, F 36, K 37 to 44, Sb 45 to 56, Au 57 to 58 and Tl 59 to 60. These are the relaxed atoms nearest to the defect, and any others that moved far.

| Atom | From the defect (Å) | Offset x, y, z (Å) | Moved (Å) |
|---|---|---|---|
| F36 (the defect's) | 0.00 | 0.00 0.00 0.00 | 0.08 |
| Sb52 | 2.13 | −1.63 0.64 −1.21 | 0.13 |
| Sb50 | 2.18 | 1.65 0.64 −1.27 | 0.11 |
| O20 | 2.48 | 0.00 1.10 −2.23 | 0.14 |
| K40 | 2.80 | 1.43 0.49 2.36 | 0.07 |
| O13 | 2.84 | 2.81 −0.42 −0.05 | 0.06 |
| O14 | 2.86 | 1.78 2.23 −0.10 | 0.05 |
| O2 | 2.87 | −2.84 −0.43 −0.09 | 0.04 |
| O24 | 2.90 | −1.76 2.30 −0.17 | 0.03 |
| O7 | 3.12 | −1.81 −0.99 −2.34 | 0.02 |
| O19 | 3.15 | 1.86 −1.00 −2.34 | 0.02 |
| O1 | 3.57 | −1.76 −3.10 −0.08 | 0.02 |
| O25 | 3.59 | 1.77 −3.12 −0.09 | 0.02 |
| Tl60 | 3.80 | −0.02 3.46 1.59 | 0.12 |

VASP's levels round the last filled one were these, in eV.

```
 k-point     1 :       0.1880   -0.1470   -0.2500
  band No.  band energies     occupation
    185       1.2734      2.00000
    186       1.3535      2.00000
    187       1.5747      2.00000
    188       1.5950      2.00000
    189       1.9169      2.00000
    190       2.3225      2.00000
    191       4.6669      0.00000
    192       5.2187      0.00000
    193       5.6526      0.00000
    194       5.8203      0.00000
    195       6.1639      0.00000
    196       6.3627      0.00000
```

The mean potential at the atoms differs from the perfect cell's so that +0.026 eV is added to each, and the perfect cell's highest filled level, 2.232 eV, is taken away. The shares are from VASP's projections on the atoms.

| Band | Level (eV) | Filling | Atoms spanned | Largest shares |
|---|---|---|---|---|
| 190 | 0.12 | 1.00 | 7.1 | Tl59 30%, Au58 18%, O22 8% |
| 191 | 2.46 | 0.00 | 28.4 | Sb50 7%, Sb52 7%, Sb46 5% |

VASP's potentials at the atoms were these, in eV.

```
       1 -76.6630       2 -75.8970       3 -76.0240       4 -75.3162       5 -75.2162
       6 -75.2021       7 -75.9394       8 -75.9012       9 -75.7833      10 -75.3463
      11 -75.2758      12 -75.2898      13 -75.9372      14 -75.9449      15 -75.3226
      16 -75.5202      17 -75.3123      18 -75.9139      19 -75.9675      20 -76.2047
      21 -76.3460      22 -75.4303      23 -75.3264      24 -75.9445      25 -76.6559
      26 -75.7127      27 -75.3561      28 -75.3405      29 -75.5373      30 -75.9293
      31 -75.8579      32 -75.6839      33 -75.3361      34 -75.3290      35 -76.3613
      36 -82.0720      37 -12.7527      38 -12.6370      39 -12.9715      40 -12.3851
      41 -12.6449      42 -12.7362      43 -12.3755      44 -12.6278      45 -95.3619
      46 -95.9864      47 -95.2925      48 -95.9809      49 -95.3235      50 -96.1744
      51 -95.4492      52 -96.1593      53 -95.6114      54 -95.9276      55 -95.4692
      56 -95.9006      57 -74.6289      58 -74.9313      59 -90.6668      60 -90.9600
```

The point-charge model gives +0.245 eV for the images. Beyond 4.64 Å the 37 far atoms' potentials differ from the model's by +0.008 V, with a scatter of 0.091 V. So E_corr = 0.245 − (+1)(0.008) = +0.237 eV.

E_defect − E_perfect = −865.6027 − (−864.1712) = −1.431 eV.

With the second sampling of k the same atoms gave this.

```
   1 F= -.86561477E+03 E0= -.86561477E+03  d E =-.907163E-19
```

There the difference is −865.6148 − (−864.1847) = −1.430 eV. The error bar is √(0.001² + 0.091² + 0.001²), which is rounded to 0.09 eV.

Against the pure elements, with E_F = 0, E_f = −1.431 + (0.237) + (−5.676) − (−2.857) + (+1)(1.845) = −2.17 ± 0.09 eV. It becomes −2.17 + (−0.78) − (−2.52) = −0.43 eV when fixed by the rival phases.

##### Charge 0

VASP printed this energy after each step of the relaxation, in eV, and then these last iterations.

```
   1 F= -.85995263E+03 E0= -.85995263E+03  d E =-.965195E-05  mag=     0.9998
   1 F= -.86031079E+03 E0= -.86031079E+03  d E =-.860311E+03  mag=     1.0000
   2 F= -.86074788E+03 E0= -.86074788E+03  d E =-.860748E+03  mag=     1.0000
   3 F= -.86077439E+03 E0= -.86077439E+03  d E =-.860774E+03  mag=     1.0000
   4 F= -.86087574E+03 E0= -.86087574E+03  d E =-.860876E+03  mag=     1.0000
   5 F= -.86087807E+03 E0= -.86087807E+03  d E =-.860878E+03  mag=     1.0000
   6 F= -.86089672E+03 E0= -.86089672E+03  d E =-.860897E+03  mag=     1.0000
   7 F= -.86090036E+03 E0= -.86090036E+03  d E =-.860900E+03  mag=     1.0000
   8 F= -.86090722E+03 E0= -.86090722E+03  d E =-.860907E+03  mag=     1.0000
   9 F= -.86090576E+03 E0= -.86090576E+03  d E =-.860906E+03  mag=     1.0000
  10 F= -.86090999E+03 E0= -.86090999E+03  d E =-.860910E+03  mag=     1.0000
  11 F= -.86091069E+03 E0= -.86091069E+03  d E =-.860911E+03  mag=     1.0000
  12 F= -.86091247E+03 E0= -.86091247E+03  d E =-.860912E+03  mag=     1.0000
  13 F= -.86093776E+03 E0= -.86093776E+03  d E =-.860938E+03  mag=     1.0000
  14 F= -.86090672E+03 E0= -.86090672E+03  d E =-.860907E+03  mag=     1.0000
  15 F= -.86098717E+03 E0= -.86098717E+03  d E =-.860987E+03  mag=     1.0000
  16 F= -.86100668E+03 E0= -.86100668E+03  d E =-.861007E+03  mag=     1.0000
  17 F= -.86106964E+03 E0= -.86106964E+03  d E =-.861070E+03  mag=     1.0000
  18 F= -.86108100E+03 E0= -.86108100E+03  d E =-.861081E+03  mag=     1.0000
  19 F= -.86109336E+03 E0= -.86109336E+03  d E =-.861093E+03  mag=     1.0000
  20 F= -.86109138E+03 E0= -.86109138E+03  d E =-.861091E+03  mag=     1.0000
  21 F= -.86108956E+03 E0= -.86108956E+03  d E =-.861090E+03  mag=     1.0000
  22 F= -.86109116E+03 E0= -.86109116E+03  d E =-.861091E+03  mag=     1.0000
  23 F= -.86109368E+03 E0= -.86109368E+03  d E =-.861094E+03  mag=     1.0000
  24 F= -.86107890E+03 E0= -.86107890E+03  d E =-.861079E+03  mag=     1.0000
  25 F= -.86109643E+03 E0= -.86109643E+03  d E =-.861096E+03  mag=     1.0000
  26 F= -.86096342E+03 E0= -.86096342E+03  d E =-.860963E+03  mag=     1.0000
   1 F= -.86109663E+03 E0= -.86109663E+03  d E =-.201379E-15  mag=     1.0000

       N       E                     dE             d eps       ncg     rms          rms(c)
DAV:   1    -0.861096624874E+03   -0.86110E+03   -0.66332E-05   480   0.204E-02    0.835E-03
DAV:   2    -0.861096627671E+03   -0.27970E-05   -0.15727E-05   480   0.852E-03    0.808E-03
DAV:   3    -0.861096627538E+03    0.13300E-06   -0.52429E-06   480   0.390E-03
   1 F= -.86109663E+03 E0= -.86109663E+03  d E =-.201379E-15  mag=     1.0000

  free  energy   TOTEN  =      -861.09662754 eV
  energy  without entropy=     -861.09662754  energy(sigma->0) =     -861.09662754
```

It has 1 electron more than the nominal charges would give. It started from PET-MAD's structure, with the bonds round one or two ions bent to hold the extra charge, slightly shaken. In 28 steps F fell by 1.14 eV, E0 ended at −861.0966 eV, and the largest force ended at 0.206 eV/Å. The cell's moment is 1.00 μB. The relaxation and the second sampling of k took 41 min of wall time on 16 CPU cores.

Its atoms are O 1 to 35, F 36, K 37 to 44, Sb 45 to 56, Au 57 to 58 and Tl 59 to 60. These are the relaxed atoms nearest to the defect, and any others that moved far or hold much spin, with the moments that VASP found in their spheres.

| Atom | From the defect (Å) | Offset x, y, z (Å) | Moved (Å) | Moment (μB) |
|---|---|---|---|---|
| F36 (the defect's) | 0.00 | 0.00 0.00 0.00 | 0.61 | 0.03 |
| Sb52 | 1.99 | −1.21 0.61 −1.46 | 0.16 | 0.00 |
| Sb50 | 2.65 | 2.11 0.59 −1.49 | 0.11 | 0.25 |
| O2 | 2.67 | −2.59 −0.42 −0.48 | 0.20 | 0.00 |
| O24 | 2.72 | −1.35 2.32 −0.46 | 0.07 | 0.00 |
| O20 | 2.74 | 0.39 1.07 −2.49 | 0.19 | 0.13 |
| K40 | 2.78 | 1.88 0.43 2.00 | 0.03 | 0.00 |
| O7 | 3.11 | −1.32 −1.02 −2.62 | 0.05 | 0.00 |
| O14 | 3.29 | 2.32 2.32 −0.31 | 0.14 | 0.10 |
| O1 | 3.33 | −1.27 −3.06 −0.39 | 0.09 | 0.01 |
| O13 | 3.53 | 3.47 −0.53 −0.34 | 0.17 | 0.14 |
| Tl60 | 3.60 | 0.44 3.37 1.18 | 0.02 | 0.00 |
| Sb46 | 3.70 | −2.63 −2.08 −1.58 | 0.01 | 0.00 |
| O11 | 3.72 | 0.02 −0.53 3.68 | 0.01 | 0.00 |

VASP's levels round the last filled one were these, in eV.

```
 spin component 1
 k-point     1 :       0.1880   -0.1470   -0.2500
  band No.  band energies     occupation
    186       1.2682      1.00000
    187       1.5108      1.00000
    188       1.6196      1.00000
    189       1.9127      1.00000
    190       2.2173      1.00000
    191       3.7351      1.00000
    192       5.0115      0.00000
    193       5.4099      0.00000
    194       5.9040      0.00000
    195       6.1525      0.00000
    196       6.3350      0.00000
    197       6.4747      0.00000
 spin component 2
 k-point     1 :       0.1880   -0.1470   -0.2500
  band No.  band energies     occupation
    185       1.2174      1.00000
    186       1.2731      1.00000
    187       1.5158      1.00000
    188       1.6435      1.00000
    189       1.9321      1.00000
    190       2.2236      1.00000
    191       4.5980      0.00000
    192       5.0380      0.00000
    193       5.5470      0.00000
    194       5.9265      0.00000
    195       6.1792      0.00000
    196       6.3467      0.00000
```

The mean potential at the atoms differs from the perfect cell's so that −0.018 eV is added to each, and the perfect cell's highest filled level, 2.232 eV, is taken away. The shares are from VASP's projections on the atoms.

| Spin | Band | Level (eV) | Filling | Atoms spanned | Largest shares |
|---|---|---|---|---|---|
| up | 191 | 1.49 | 1.00 | 6.3 | Sb50 31%, O13 14%, O20 13% |
| up | 192 | 2.76 | 0.00 | 27.3 | Sb53 9%, Sb55 6%, Sb51 5% |
| down | 190 | −0.03 | 1.00 | 8.1 | Tl59 27%, Au58 17%, Au57 7% |
| down | 191 | 2.35 | 0.00 | 10.7 | Sb50 23%, O13 11%, O20 11% |

E_defect − E_perfect = −861.0966 − (−864.1712) = 3.075 eV.

With the second sampling of k the same atoms gave this.

```
   1 F= -.86110433E+03 E0= -.86110433E+03  d E =-.372637E-30  mag=     1.0000
```

There the difference is −861.1043 − (−864.1847) = 3.080 eV. The error bar is √(0.006² + 0.006²), which is rounded to 0.01 eV.

Against the pure elements, with E_F = 0, E_f = 3.075 + (−5.676) − (−2.857) = 0.26 ± 0.01 eV. It becomes 0.26 + (−0.78) − (−2.52) = 2.00 eV when fixed by the rival phases.

##### Charge −1

VASP printed this energy after each step of the relaxation, in eV, and then these last iterations.

```
   1 F= -.85641216E+03 E0= -.85641216E+03  d E =-.232000E-21
   1 F= -.85676867E+03 E0= -.85676867E+03  d E =-.856769E+03
   2 F= -.85654330E+03 E0= -.85654330E+03  d E =-.856543E+03
   3 F= -.85692321E+03 E0= -.85692321E+03  d E =-.856923E+03
   4 F= -.85691892E+03 E0= -.85691892E+03  d E =-.856919E+03
   5 F= -.85695520E+03 E0= -.85695520E+03  d E =-.856955E+03
   6 F= -.85695490E+03 E0= -.85695490E+03  d E =-.856955E+03
   7 F= -.85696405E+03 E0= -.85696405E+03  d E =-.856964E+03
   8 F= -.85696206E+03 E0= -.85696206E+03  d E =-.856962E+03
   9 F= -.85696571E+03 E0= -.85696571E+03  d E =-.856966E+03
  10 F= -.85696499E+03 E0= -.85696499E+03  d E =-.856965E+03
  11 F= -.85696597E+03 E0= -.85696597E+03  d E =-.856966E+03
   1 F= -.85696578E+03 E0= -.85696578E+03  d E =-.727771E-30

       N       E                     dE             d eps       ncg     rms          rms(c)
DAV:   1    -0.856996671507E+03   -0.85700E+03   -0.17978E+00   432   0.371E+00    0.926E-01
DAV:   2    -0.856978076980E+03    0.18595E-01   -0.11697E-01   424   0.911E-01    0.602E-01
DAV:   3    -0.856967188462E+03    0.10889E-01   -0.19835E-02   496   0.593E-01    0.283E-01
DAV:   4    -0.856966022315E+03    0.11661E-02   -0.18322E-02   448   0.445E-01    0.142E-01
DAV:   5    -0.856965852513E+03    0.16980E-03   -0.34092E-03   448   0.175E-01    0.780E-02
DAV:   6    -0.856965782017E+03    0.70496E-04   -0.68167E-04   416   0.795E-02
   1 F= -.85696578E+03 E0= -.85696578E+03  d E =-.727771E-30

  free  energy   TOTEN  =      -856.96578202 eV
  energy  without entropy=     -856.96578202  energy(sigma->0) =     -856.96578202
```

It has 2 electrons more than the nominal charges would give. It started from the neutral state's atoms. In 13 steps F fell by 0.55 eV, E0 ended at −856.9658 eV, and the largest force ended at 0.045 eV/Å. Its electrons are even in number, and this run had no unpaired spins. The relaxation and the second sampling of k took 10 min of wall time on 16 CPU cores.

Its atoms are O 1 to 35, F 36, K 37 to 44, Sb 45 to 56, Au 57 to 58 and Tl 59 to 60. These are the relaxed atoms nearest to the defect, and any others that moved far.

| Atom | From the defect (Å) | Offset x, y, z (Å) | Moved (Å) |
|---|---|---|---|
| F36 (the defect's) | 0.00 | 0.00 0.00 0.00 | 0.93 |
| Sb52 | 1.99 | −0.97 0.54 −1.65 | 0.20 |
| O2 | 2.56 | −2.41 −0.48 −0.75 | 0.32 |
| O24 | 2.61 | −1.10 2.27 −0.67 | 0.12 |
| Sb50 | 2.80 | 2.31 0.44 −1.52 | 0.18 |
| K40 | 2.81 | 2.13 0.33 1.80 | 0.03 |
| O20 | 2.95 | 0.57 0.99 −2.72 | 0.19 |
| O7 | 3.20 | −1.05 −1.11 −2.81 | 0.03 |
| O1 | 3.25 | −0.93 −3.06 −0.59 | 0.19 |
| Tl60 | 3.48 | 0.71 3.27 0.94 | 0.07 |
| O14 | 3.56 | 2.64 2.37 −0.31 | 0.36 |
| O11 | 3.59 | 0.29 −0.62 3.52 | 0.01 |
| Au57 | 3.59 | −0.85 −3.18 1.43 | 0.08 |
| Sb46 | 3.66 | −2.34 −2.17 −1.79 | 0.05 |
| O13 | 4.00 | 3.91 −0.68 −0.49 | 0.35 |

VASP's levels round the last filled one were these, in eV.

```
 k-point     1 :       0.1880   -0.1470   -0.2500
  band No.  band energies     occupation
    186       1.4696      2.00000
    187       1.5202      2.00000
    188       1.7290      2.00000
    189       2.0286      2.00000
    190       2.2069      2.00000
    191       3.6392      2.00000
    192       4.8360      0.00000
    193       5.5439      0.00000
    194       5.9282      0.00000
    195       6.0807      0.00000
    196       6.3113      0.00000
    197       6.4768      0.00000
```

The mean potential at the atoms differs from the perfect cell's so that −0.062 eV is added to each, and the perfect cell's highest filled level, 2.232 eV, is taken away. The shares are from VASP's projections on the atoms.

| Band | Level (eV) | Filling | Atoms spanned | Largest shares |
|---|---|---|---|---|
| 191 | 1.35 | 1.00 | 6.2 | Sb50 29%, O13 18%, O20 16% |
| 192 | 2.54 | 0.00 | 26.3 | Sb53 10%, Sb55 6%, Sb51 6% |

VASP's potentials at the atoms were these, in eV.

```
       1 -76.2559       2 -75.2576       3 -75.5798       4 -75.7098       5 -75.5671
       6 -75.5990       7 -75.4687       8 -75.4795       9 -75.3194      10 -75.6578
      11 -75.6676      12 -75.6333      13 -74.4314      14 -74.6696      15 -75.6853
      16 -75.9361      17 -75.6911      18 -75.1812      19 -74.8488      20 -74.7912
      21 -76.6708      22 -75.7648      23 -75.6624      24 -75.5757      25 -76.2958
      26 -75.4171      27 -75.6951      28 -75.7191      29 -75.9544      30 -75.6504
      31 -75.3821      32 -75.4382      33 -75.7131      34 -75.6501      35 -76.6669
      36 -80.3996      37 -12.9485      38 -12.7825      39 -13.0128      40 -12.6544
      41 -13.0346      42 -12.8789      43 -12.4767      44 -12.7907      45 -95.7920
      46 -95.4699      47 -95.7240      48 -95.2919      49 -95.7521      50 -94.0413
      51 -95.8916      52 -95.4938      53 -96.0789      54 -95.5286      55 -95.8940
      56 -95.2806      57 -74.6641      58 -75.0193      59 -90.9211      60 -90.7661
```

The point-charge model gives +0.245 eV for the images. Beyond 4.64 Å the 36 far atoms' potentials differ from the model's by −0.063 V, with a scatter of 0.151 V. So E_corr = 0.245 − (−1)(−0.063) = +0.182 eV.

E_defect − E_perfect = −856.9658 − (−864.1712) = 7.205 eV.

With the second sampling of k the same atoms gave this.

```
   1 F= -.85697122E+03 E0= -.85697122E+03  d E =-.900813E-30
```

There the difference is −856.9712 − (−864.1847) = 7.214 eV. The error bar is √(0.008² + 0.151² + 0.001²), which is rounded to 0.15 eV.

Against the pure elements, with E_F = 0, E_f = 7.205 + (0.182) + (−5.676) − (−2.857) + (−1)(1.845) = 2.72 ± 0.15 eV. It becomes 2.72 + (−0.78) − (−2.52) = 4.47 eV when fixed by the rival phases.

##### Its transition levels

Its lowest states cross where E_F = (0.26 − (−2.17))/1 = 2.42 eV, from +1 to 0 and E_F = (2.72 − (0.26))/1 = 2.47 eV, from 0 to −1.

#### The H interstitial, from void 6

##### Charge +1

VASP printed this energy after each step of the relaxation, in eV, and then these last iterations.

```
   1 F= -.87108166E+03 E0= -.87108166E+03  d E =-.500821E-12
   1 F= -.87099957E+03 E0= -.87099957E+03  d E =-.871000E+03
   2 F= -.87116841E+03 E0= -.87116841E+03  d E =-.871168E+03
   3 F= -.87115225E+03 E0= -.87115225E+03  d E =-.871152E+03
   4 F= -.87118726E+03 E0= -.87118726E+03  d E =-.871187E+03
   5 F= -.87118532E+03 E0= -.87118532E+03  d E =-.871185E+03
   6 F= -.87119376E+03 E0= -.87119376E+03  d E =-.871194E+03
   7 F= -.87119118E+03 E0= -.87119118E+03  d E =-.871191E+03
   8 F= -.87119480E+03 E0= -.87119480E+03  d E =-.871195E+03
   9 F= -.87119431E+03 E0= -.87119431E+03  d E =-.871194E+03
  10 F= -.87119495E+03 E0= -.87119495E+03  d E =-.871195E+03
   1 F= -.87119484E+03 E0= -.87119484E+03  d E =-.354238E-33
   1 F= -.87119458E+03 E0= -.87119458E+03  d E =-.439690E-34

       N       E                     dE             d eps       ncg     rms          rms(c)
DAV:   1    -0.871229997653E+03   -0.87123E+03   -0.17235E+00   424   0.363E+00    0.901E-01
DAV:   2    -0.871207872782E+03    0.22125E-01   -0.93502E-02   408   0.841E-01    0.570E-01
DAV:   3    -0.871194494341E+03    0.13378E-01   -0.31244E-02   444   0.645E-01    0.175E-01
DAV:   4    -0.871194764448E+03   -0.27011E-03   -0.15061E-02   440   0.308E-01    0.135E-01
DAV:   5    -0.871194584838E+03    0.17961E-03   -0.21862E-03   440   0.153E-01    0.567E-02
DAV:   6    -0.871194580328E+03    0.45092E-05   -0.28719E-04   280   0.563E-02
   1 F= -.87119458E+03 E0= -.87119458E+03  d E =-.439690E-34

  free  energy   TOTEN  =      -871.19458033 eV
  energy  without entropy=     -871.19458033  energy(sigma->0) =     -871.19458033
```

At this charge every ion could keep its nominal one. It started from PET-MAD's structure, slightly shaken. In 13 steps F fell by 0.11 eV, E0 ended at −871.1946 eV, and the largest force ended at 0.046 eV/Å. Its electrons are even in number, and this run had no unpaired spins. The relaxation and the second sampling of k took 11 min of wall time on 16 CPU cores.

Its atoms are H 1, O 2 to 37, K 38 to 45, Sb 46 to 57, Au 58 to 59 and Tl 60 to 61. These are the relaxed atoms nearest to the defect, and any others that moved far.

| Atom | From the defect (Å) | Offset x, y, z (Å) | Moved (Å) |
|---|---|---|---|
| H1 (the defect's) | 0.00 | 0.00 0.00 0.00 |  |
| O11 | 0.98 | −0.36 0.13 0.90 | 0.04 |
| Tl61 | 2.53 | 1.21 1.32 −1.78 | 0.16 |
| Sb50 | 2.63 | 1.02 1.19 2.11 | 0.10 |
| Sb48 | 2.69 | −0.59 −1.63 2.05 | 0.10 |
| O25 | 2.70 | 2.47 0.47 0.96 | 0.05 |
| Tl60 | 2.71 | −2.47 −0.01 −1.10 | 0.33 |
| O12 | 2.83 | 0.72 −2.58 0.90 | 0.02 |
| O36 | 3.05 | 0.79 2.79 0.93 | 0.03 |
| O13 | 3.19 | −2.14 −2.16 0.97 | 0.03 |
| K41 | 3.21 | 2.62 −1.67 −0.81 | 0.06 |
| O6 | 3.21 | 0.62 −0.47 3.12 | 0.07 |
| O26 | 3.31 | −0.61 0.25 −3.24 | 0.04 |
| Au59 | 3.79 | −1.98 3.00 −1.20 | 0.03 |

VASP's levels round the last filled one were these, in eV.

```
 k-point     1 :       0.1880   -0.1470   -0.2500
  band No.  band energies     occupation
    185       1.2655      2.00000
    186       1.3686      2.00000
    187       1.5927      2.00000
    188       1.6338      2.00000
    189       1.9271      2.00000
    190       2.1629      2.00000
    191       4.8881      0.00000
    192       5.1430      0.00000
    193       5.8437      0.00000
    194       6.0012      0.00000
    195       6.1398      0.00000
    196       6.3631      0.00000
```

The mean potential at the atoms differs from the perfect cell's so that +0.014 eV is added to each, and the perfect cell's highest filled level, 2.232 eV, is taken away. The shares are from VASP's projections on the atoms.

| Band | Level (eV) | Filling | Atoms spanned | Largest shares |
|---|---|---|---|---|
| 190 | −0.06 | 1.00 | 9.2 | Tl60 19%, Au59 19%, Au58 14% |
| 191 | 2.67 | 0.00 | 30.4 | Sb54 8%, Sb52 5%, Sb56 5% |

VASP's potentials at the atoms were these, in eV.

```
       1 -39.7161       2 -76.3704       3 -75.3384       4 -75.8606       5 -75.7196
       6 -75.8388       7 -75.6179       8 -75.3959       9 -75.6022      10 -75.4723
      11 -77.4840      12 -75.6806      13 -75.5929      14 -75.3382      15 -75.5776
      16 -75.1555      17 -75.5239      18 -75.7322      19 -75.7240      20 -75.3903
      21 -75.4099      22 -75.1807      23 -76.5386      24 -75.6618      25 -75.6739
      26 -75.5854      27 -76.3705      28 -75.6158      29 -75.7246      30 -75.5331
      31 -75.7580      32 -75.6436      33 -75.3415      34 -75.4624      35 -75.5410
      36 -75.6211      37 -76.5598      38 -12.7167      39 -12.6216      40 -12.6853
      41 -12.3455      42 -12.6922      43 -12.5916      44 -12.3860      45 -12.6462
      46 -95.6191      47 -95.6187      48 -95.8743      49 -95.6190      50 -95.8725
      51 -95.3773      52 -95.7263      53 -95.3626      54 -95.9134      55 -95.6017
      56 -95.7044      57 -95.5673      58 -74.6324      59 -74.9016      60 -90.9282
      61 -91.0041
```

The point-charge model gives +0.245 eV for the images. Beyond 4.64 Å the 34 far atoms' potentials differ from the model's by +0.017 V, with a scatter of 0.060 V. So E_corr = 0.245 − (+1)(0.017) = +0.229 eV.

E_defect − E_perfect = −871.1946 − (−864.1712) = −7.023 eV.

With the second sampling of k the same atoms gave this.

```
   1 F= -.87120954E+03 E0= -.87120954E+03  d E =-.619220E-25
```

There the difference is −871.2095 − (−864.1847) = −7.025 eV. The error bar is √(0.001² + 0.060² + 0.002²), which is rounded to 0.06 eV.

Against the pure elements, with E_F = 0, E_f = −7.023 + (0.229) − (−3.410) + (+1)(1.845) = −1.54 ± 0.06 eV. It becomes −1.54 − (−1.23) = −0.31 eV when fixed by the rival phases.

##### Charge 0

VASP printed this energy after each step of the relaxation, in eV, and then these last iterations.

```
   1 F= -.86580519E+03 E0= -.86580515E+03  d E =-.810538E-04  mag=     0.9987
   1 F= -.86602483E+03 E0= -.86602482E+03  d E =-.866025E+03  mag=     0.9997
   2 F= -.86618813E+03 E0= -.86618813E+03  d E =-.866188E+03  mag=     0.9999
   3 F= -.86619525E+03 E0= -.86619524E+03  d E =-.866195E+03  mag=     0.9999
   4 F= -.86628505E+03 E0= -.86628505E+03  d E =-.866285E+03  mag=     0.9999
   5 F= -.86627272E+03 E0= -.86627271E+03  d E =-.866273E+03  mag=     1.0000
   6 F= -.86631434E+03 E0= -.86631434E+03  d E =-.866314E+03  mag=     1.0000
   7 F= -.86631192E+03 E0= -.86631192E+03  d E =-.866312E+03  mag=     1.0000
   8 F= -.86631709E+03 E0= -.86631709E+03  d E =-.866317E+03  mag=     1.0000
   9 F= -.86631644E+03 E0= -.86631644E+03  d E =-.866316E+03  mag=     1.0000
  10 F= -.86631800E+03 E0= -.86631800E+03  d E =-.866318E+03  mag=     1.0000
  11 F= -.86631792E+03 E0= -.86631792E+03  d E =-.866318E+03  mag=     1.0000
  12 F= -.86631859E+03 E0= -.86631859E+03  d E =-.866319E+03  mag=     1.0000
  13 F= -.86631839E+03 E0= -.86631839E+03  d E =-.866318E+03  mag=     1.0000
   1 F= -.86631880E+03 E0= -.86631880E+03  d E =-.622192E-07  mag=     1.0000

       N       E                     dE             d eps       ncg     rms          rms(c)
DAV:   1    -0.866335837013E+03   -0.86634E+03   -0.77721E-01   832   0.242E+00    0.616E-01
DAV:   2    -0.866324411475E+03    0.11426E-01   -0.51294E-02   848   0.622E-01    0.389E-01
DAV:   3    -0.866319044605E+03    0.53669E-02   -0.14009E-02   872   0.440E-01    0.170E-01
DAV:   4    -0.866318913325E+03    0.13128E-03   -0.75647E-03   888   0.250E-01    0.104E-01
DAV:   5    -0.866318817143E+03    0.96182E-04   -0.12820E-03   864   0.117E-01    0.446E-02
DAV:   6    -0.866318796304E+03    0.20839E-04   -0.18898E-04   480   0.443E-02
   1 F= -.86631880E+03 E0= -.86631880E+03  d E =-.622192E-07  mag=     1.0000

  free  energy   TOTEN  =      -866.31879630 eV
  energy  without entropy=     -866.31879624  energy(sigma->0) =     -866.31879627
```

It started from PET-MAD's structure, with the bonds round one or two ions bent to hold the extra charge, slightly shaken. In 15 steps F fell by 0.51 eV, E0 ended at −866.3188 eV, and the largest force ended at 0.028 eV/Å. The cell's moment is 1.00 μB. The relaxation and the second sampling of k took 11 min of wall time on 16 CPU cores.

Its atoms are H 1, O 2 to 37, K 38 to 45, Sb 46 to 57, Au 58 to 59 and Tl 60 to 61. These are the relaxed atoms nearest to the defect, and any others that moved far or hold much spin, with the moments that VASP found in their spheres.

| Atom | From the defect (Å) | Offset x, y, z (Å) | Moved (Å) | Moment (μB) |
|---|---|---|---|---|
| H1 (the defect's) | 0.00 | 0.00 0.00 0.00 |  | 0.00 |
| O11 | 0.98 | −0.41 0.18 0.86 | 0.08 | 0.01 |
| Tl61 | 2.55 | 1.20 1.35 −1.80 | 0.12 | 0.01 |
| Sb50 | 2.61 | 1.00 1.21 2.08 | 0.13 | 0.01 |
| O25 | 2.64 | 2.43 0.44 0.94 | 0.11 | 0.02 |
| Sb48 | 2.65 | −0.62 −1.60 2.02 | 0.11 | 0.02 |
| Tl60 | 2.73 | −2.48 0.03 −1.12 | 0.29 | 0.01 |
| O12 | 2.74 | 0.69 −2.51 0.86 | 0.07 | 0.04 |
| O36 | 3.05 | 0.80 2.80 0.90 | 0.07 | 0.02 |
| O13 | 3.17 | −2.16 −2.13 0.92 | 0.03 | 0.01 |
| O6 | 3.19 | 0.57 −0.43 3.11 | 0.08 | 0.01 |
| K41 | 3.19 | 2.59 −1.66 −0.85 | 0.05 | 0.01 |
| O26 | 3.39 | −0.62 0.27 −3.32 | 0.03 | 0.01 |
| Au59 | 3.83 | −2.00 3.01 −1.27 | 0.04 | 0.04 |

VASP's levels round the last filled one were these, in eV.

```
 spin component 1
 k-point     1 :       0.1880   -0.1470   -0.2500
  band No.  band energies     occupation
    186       1.3896      1.00000
    187       1.5578      1.00000
    188       1.6085      1.00000
    189       1.8671      1.00000
    190       2.1236      1.00000
    191       4.8254      1.00000
    192       5.0476      0.00000
    193       5.7752      0.00000
    194       5.9700      0.00000
    195       6.0873      0.00000
    196       6.2981      0.00000
    197       6.4203      0.00000
 spin component 2
 k-point     1 :       0.1880   -0.1470   -0.2500
  band No.  band energies     occupation
    185       1.3165      1.00000
    186       1.4275      1.00000
    187       1.5797      1.00000
    188       1.6497      1.00000
    189       1.8917      1.00000
    190       2.1547      1.00000
    191       4.9646      0.00000
    192       5.1123      0.00000
    193       5.8238      0.00000
    194       6.0254      0.00000
    195       6.1385      0.00000
    196       6.3710      0.00000
```

The mean potential at the atoms differs from the perfect cell's so that −0.034 eV is added to each, and the perfect cell's highest filled level, 2.232 eV, is taken away. The shares are from VASP's projections on the atoms.

| Spin | Band | Level (eV) | Filling | Atoms spanned | Largest shares |
|---|---|---|---|---|---|
| up | 191 | 2.56 | 1.00 | 27.1 | Sb54 12%, O18 5%, Au59 5% |
| up | 192 | 2.78 | 0.00 | 38.8 | Sb49 6%, Sb47 5%, Sb55 5% |
| down | 190 | −0.11 | 1.00 | 8.5 | Au59 22%, Tl60 20%, Au58 14% |
| down | 191 | 2.70 | 0.00 | 42.7 | Sb54 6%, Au59 5%, Au58 4% |

The orbital that holds the electron, or part of it, spans 27.1 atoms and lies near the conduction band's edge, so the electron has gone to the band. From this start the defect doesn't localise that carrier, so this isn't counted as a charge state of its own. The carrier is taken as free, which leaves out any weaker binding.

##### Charge −1

VASP printed this energy after each step of the relaxation, in eV, and then these last iterations.

```
   1 F= -.86115297E+03 E0= -.86115297E+03  d E =-.386280E-06
   1 F= -.86123708E+03 E0= -.86123708E+03  d E =-.861237E+03
   2 F= -.86132828E+03 E0= -.86132828E+03  d E =-.861328E+03
   3 F= -.86135720E+03 E0= -.86135720E+03  d E =-.861357E+03
   4 F= -.86138933E+03 E0= -.86138933E+03  d E =-.861389E+03
   5 F= -.86139403E+03 E0= -.86139403E+03  d E =-.861394E+03
   6 F= -.86141014E+03 E0= -.86141014E+03  d E =-.861410E+03
   7 F= -.86141208E+03 E0= -.86141208E+03  d E =-.861412E+03
   8 F= -.86142463E+03 E0= -.86142463E+03  d E =-.861425E+03
   9 F= -.86154280E+03 E0= -.86154280E+03  d E =-.861543E+03
  10 F= -.86068667E+03 E0= -.86068667E+03  d E =-.860687E+03
  11 F= -.86157398E+03 E0= -.86157398E+03  d E =-.861574E+03
  12 F= -.86164086E+03 E0= -.86164086E+03  d E =-.861641E+03
  13 F= -.86169110E+03 E0= -.86169110E+03  d E =-.861691E+03
  14 F= -.86176721E+03 E0= -.86176721E+03  d E =-.861767E+03
  15 F= -.86177278E+03 E0= -.86177278E+03  d E =-.861773E+03
  16 F= -.86181013E+03 E0= -.86181013E+03  d E =-.861810E+03
  17 F= -.86180940E+03 E0= -.86180940E+03  d E =-.861809E+03
  18 F= -.86183150E+03 E0= -.86183150E+03  d E =-.861831E+03
  19 F= -.86183640E+03 E0= -.86183640E+03  d E =-.861836E+03
  20 F= -.86184960E+03 E0= -.86184960E+03  d E =-.861850E+03
  21 F= -.86187187E+03 E0= -.86187187E+03  d E =-.861872E+03
  22 F= -.86188179E+03 E0= -.86188179E+03  d E =-.861882E+03
  23 F= -.86190463E+03 E0= -.86190463E+03  d E =-.861905E+03
  24 F= -.86193644E+03 E0= -.86193644E+03  d E =-.861936E+03
  25 F= -.86116021E+03 E0= -.86116021E+03  d E =-.861160E+03
  26 F= -.86193695E+03 E0= -.86193695E+03  d E =-.861937E+03
  27 F= -.86198851E+03 E0= -.86198851E+03  d E =-.861989E+03
  28 F= -.86203330E+03 E0= -.86203330E+03  d E =-.862033E+03
  29 F= -.86218760E+03 E0= -.86218760E+03  d E =-.862188E+03
  30 F= -.86212972E+03 E0= -.86212972E+03  d E =-.862130E+03
  31 F= -.86235513E+03 E0= -.86235513E+03  d E =-.862355E+03
  32 F= -.86249648E+03 E0= -.86249648E+03  d E =-.862496E+03
  33 F= -.86257457E+03 E0= -.86257457E+03  d E =-.862575E+03
  34 F= -.86265927E+03 E0= -.86265927E+03  d E =-.862659E+03
  35 F= -.86270200E+03 E0= -.86270200E+03  d E =-.862702E+03
  36 F= -.86274332E+03 E0= -.86274332E+03  d E =-.862743E+03
  37 F= -.86277104E+03 E0= -.86277104E+03  d E =-.862771E+03
  38 F= -.86278658E+03 E0= -.86278658E+03  d E =-.862787E+03
  39 F= -.86279922E+03 E0= -.86279922E+03  d E =-.862799E+03
  40 F= -.86280627E+03 E0= -.86280627E+03  d E =-.862806E+03
  41 F= -.86280976E+03 E0= -.86280976E+03  d E =-.862810E+03
  42 F= -.86281101E+03 E0= -.86281101E+03  d E =-.862811E+03
   1 F= -.86281141E+03 E0= -.86281141E+03  d E =-.373734E-25

       N       E                     dE             d eps       ncg     rms          rms(c)
...
DAV:   2    -0.862839273669E+03    0.49123E-01   -0.25460E-01   416   0.138E+00    0.842E-01
DAV:   3    -0.862813186143E+03    0.26088E-01   -0.64674E-02   480   0.992E-01    0.350E-01
DAV:   4    -0.862812433726E+03    0.75242E-03   -0.37255E-02   472   0.535E-01    0.235E-01
DAV:   5    -0.862811655130E+03    0.77860E-03   -0.81284E-03   456   0.289E-01    0.920E-02
DAV:   6    -0.862811522095E+03    0.13303E-03   -0.10251E-03   440   0.114E-01    0.630E-02
DAV:   7    -0.862811412080E+03    0.11002E-03   -0.63223E-04   352   0.994E-02
   1 F= -.86281141E+03 E0= -.86281141E+03  d E =-.373734E-25

  free  energy   TOTEN  =      -862.81141208 eV
  energy  without entropy=     -862.81141208  energy(sigma->0) =     -862.81141208
```

It has 2 electrons more than the nominal charges would give. It started from PET-MAD's structure, slightly shaken. In 44 steps F fell by 1.66 eV, E0 ended at −862.8114 eV, and the largest force ended at 0.078 eV/Å. Its electrons are even in number, and this run had no unpaired spins. The relaxation and the second sampling of k took 31 min of wall time on 16 CPU cores.

Its atoms are H 1, O 2 to 37, K 38 to 45, Sb 46 to 57, Au 58 to 59 and Tl 60 to 61. These are the relaxed atoms nearest to the defect, and any others that moved far.

| Atom | From the defect (Å) | Offset x, y, z (Å) | Moved (Å) |
|---|---|---|---|
| H1 (the defect's) | 0.00 | 0.00 0.00 0.00 |  |
| O12 | 0.97 | −0.18 −0.92 0.28 | 0.87 |
| O11 | 2.08 | −1.30 1.33 0.94 | 0.51 |
| O25 | 2.19 | 1.62 1.24 0.80 | 0.28 |
| Sb48 | 2.34 | −1.37 −0.46 1.84 | 0.24 |
| K41 | 2.53 | 2.15 −0.70 −1.13 | 0.27 |
| Sb50 | 2.88 | 0.24 2.11 1.94 | 0.19 |
| Tl61 | 2.92 | 0.47 2.28 −1.78 | 0.13 |
| O6 | 3.10 | −0.12 0.51 3.05 | 0.21 |
| O13 | 3.21 | −2.90 −1.14 0.78 | 0.15 |
| Tl60 | 3.28 | −2.93 0.99 −1.08 | 0.12 |
| O5 | 3.64 | −0.93 −2.07 2.84 | 0.19 |
| O16 | 3.64 | 0.56 −1.13 −3.41 | 0.04 |
| Sb54 | 3.66 | 0.24 −3.30 1.56 | 0.16 |
| O37 | 4.68 | 2.13 −4.14 0.53 | 0.34 |
| O23 | 4.80 | 3.24 3.50 0.47 | 0.42 |

VASP's levels round the last filled one were these, in eV.

```
 k-point     1 :       0.1880   -0.1470   -0.2500
  band No.  band energies     occupation
    186       1.5101      2.00000
    187       1.6479      2.00000
    188       1.8011      2.00000
    189       1.9157      2.00000
    190       2.1274      2.00000
    191       3.3873      2.00000
    192       4.8941      0.00000
    193       5.8233      0.00000
    194       5.9471      0.00000
    195       6.0728      0.00000
    196       6.2823      0.00000
    197       6.5094      0.00000
```

The mean potential at the atoms differs from the perfect cell's so that −0.096 eV is added to each, and the perfect cell's highest filled level, 2.232 eV, is taken away. The shares are from VASP's projections on the atoms.

| Band | Level (eV) | Filling | Atoms spanned | Largest shares |
|---|---|---|---|---|
| 191 | 1.06 | 1.00 | 6.8 | Sb54 28%, O37 15%, O23 14% |
| 192 | 2.57 | 0.00 | 28.2 | Sb49 7%, Sb47 6%, Sb55 6% |

VASP's potentials at the atoms were these, in eV.

```
       1 -38.4085       2 -76.6313       3 -75.6345       4 -76.0617       5 -74.9684
       6 -75.1958       7 -75.2643       8 -75.6994       9 -75.8485      10 -75.8147
      11 -75.1531      12 -75.5807      13 -75.3564      14 -75.6672      15 -75.7510
      16 -75.5036      17 -75.3654      18 -75.1241      19 -75.2165      20 -75.7219
      21 -75.7542      22 -75.5289      23 -75.4294      24 -75.4394      25 -75.2081
      26 -75.7930      27 -76.6153      28 -75.6875      29 -75.1661      30 -75.2917
      31 -74.9300      32 -75.8948      33 -75.6359      34 -75.7117      35 -75.3146
      36 -75.0649      37 -75.4495      38 -12.7437      39 -12.7241      40 -12.9225
      41 -12.7244      42 -12.7540      43 -12.6710      44 -12.7249      45 -12.7922
      46 -95.3540      47 -95.9652      48 -95.2494      49 -95.9725      50 -95.1537
      51 -95.7615      52 -95.2210      53 -95.7420      54 -94.1288      55 -95.9268
      56 -95.1622      57 -95.8667      58 -74.7481      59 -75.0297      60 -90.9375
      61 -91.2931
```

Sb54, 3.7 Å away, lies 1.6 V from the far atoms' median. So the alignment leaves out O18, O23 and O37.

The point-charge model gives +0.245 eV for the images. Beyond 4.64 Å the 34 remaining far atoms' potentials differ from the model's by −0.052 V, with a scatter of 0.150 V. So E_corr = 0.245 − (−1)(−0.052) = +0.194 eV.

E_defect − E_perfect = −862.8114 − (−864.1712) = 1.360 eV.

With the second sampling of k the same atoms gave this.

```
   1 F= -.86281597E+03 E0= -.86281597E+03  d E =-.412087E-23
```

There the difference is −862.8160 − (−864.1847) = 1.369 eV. The error bar is √(0.009² + 0.150² + 0.001²), which is rounded to 0.15 eV.

Against the pure elements, with E_F = 0, E_f = 1.360 + (0.194) − (−3.410) + (−1)(1.845) = 3.12 ± 0.15 eV. It becomes 3.12 − (−1.23) = 4.35 eV when fixed by the rival phases.

##### Charge −1, another start, started in void 1, away from the host's anions

VASP printed this energy after each step of the relaxation, in eV, and then these last iterations.

```
   1 F= -.86062778E+03 E0= -.86062778E+03  d E =-.124733E-17
   1 F= -.86112728E+03 E0= -.86112728E+03  d E =-.861127E+03
   2 F= -.86103936E+03 E0= -.86103936E+03  d E =-.861039E+03
   3 F= -.86125276E+03 E0= -.86125276E+03  d E =-.861253E+03
   4 F= -.86130963E+03 E0= -.86130963E+03  d E =-.861310E+03
   5 F= -.86133193E+03 E0= -.86133193E+03  d E =-.861332E+03
   6 F= -.86135035E+03 E0= -.86135035E+03  d E =-.861350E+03
   7 F= -.86136454E+03 E0= -.86136454E+03  d E =-.861365E+03
   8 F= -.86137779E+03 E0= -.86137779E+03  d E =-.861378E+03
   9 F= -.86138954E+03 E0= -.86138954E+03  d E =-.861390E+03
  10 F= -.86139669E+03 E0= -.86139669E+03  d E =-.861397E+03
  11 F= -.86140278E+03 E0= -.86140278E+03  d E =-.861403E+03
  12 F= -.86140660E+03 E0= -.86140660E+03  d E =-.861407E+03
  13 F= -.86140939E+03 E0= -.86140939E+03  d E =-.861409E+03
  14 F= -.86141077E+03 E0= -.86141077E+03  d E =-.861411E+03
  15 F= -.86141152E+03 E0= -.86141152E+03  d E =-.861412E+03
  16 F= -.86141168E+03 E0= -.86141168E+03  d E =-.861412E+03
  17 F= -.86141192E+03 E0= -.86141192E+03  d E =-.861412E+03
  18 F= -.86141173E+03 E0= -.86141173E+03  d E =-.861412E+03
   1 F= -.86141200E+03 E0= -.86141200E+03  d E =-.156831E-33

       N       E                     dE             d eps       ncg     rms          rms(c)
DAV:   1    -0.861435525351E+03   -0.86144E+03   -0.11658E+00   432   0.292E+00    0.766E-01
DAV:   2    -0.861420355800E+03    0.15170E-01   -0.74510E-02   420   0.778E-01    0.502E-01
DAV:   3    -0.861412620826E+03    0.77350E-02   -0.21782E-02   520   0.591E-01    0.233E-01
DAV:   4    -0.861412409706E+03    0.21112E-03   -0.11280E-02   440   0.285E-01    0.158E-01
DAV:   5    -0.861412062699E+03    0.34701E-03   -0.28961E-03   432   0.172E-01    0.600E-02
DAV:   6    -0.861412001634E+03    0.61065E-04   -0.40112E-04   296   0.772E-02
   1 F= -.86141200E+03 E0= -.86141200E+03  d E =-.156831E-33

  free  energy   TOTEN  =      -861.41200163 eV
  energy  without entropy=     -861.41200163  energy(sigma->0) =     -861.41200163
```

It has 2 electrons more than the nominal charges would give. It started from the perfect crystal's positions, slightly shaken. In 20 steps F fell by 0.78 eV, E0 ended at −861.4120 eV, and the largest force ended at 0.022 eV/Å. Its electrons are even in number, and this run had no unpaired spins. The relaxation and the second sampling of k took 19 min of wall time on 16 CPU cores.

Its atoms are H 1, O 2 to 37, K 38 to 45, Sb 46 to 57, Au 58 to 59 and Tl 60 to 61. These are the relaxed atoms nearest to the defect, and any others that moved far.

| Atom | From the defect (Å) | Offset x, y, z (Å) | Moved (Å) |
|---|---|---|---|
| H1 (the defect's) | 0.00 | 0.00 0.00 0.00 |  |
| Tl60 | 1.79 | −0.66 1.64 0.31 | 0.21 |
| O3 | 2.37 | −0.25 −1.13 −2.07 | 0.06 |
| K44 | 2.54 | −1.81 −1.78 0.08 | 0.09 |
| O13 | 2.55 | −0.70 −0.88 2.29 | 0.19 |
| O26 | 2.85 | 0.91 1.67 −2.12 | 0.08 |
| O11 | 2.85 | 1.10 1.50 2.17 | 0.06 |
| Sb53 | 3.27 | 1.11 −0.08 −3.08 | 0.02 |
| O12 | 3.29 | 2.18 −1.20 2.15 | 0.07 |
| Sb48 | 3.36 | 0.88 −0.17 3.24 | 0.05 |
| O16 | 3.39 | 2.66 −0.67 −1.99 | 0.03 |
| O28 | 3.45 | −1.94 1.93 −2.10 | 0.08 |
| O24 | 3.55 | −2.45 1.41 2.14 | 0.05 |
| Tl61 | 3.84 | 2.62 2.78 −0.42 | 0.05 |

VASP's levels round the last filled one were these, in eV.

```
 k-point     1 :       0.1880   -0.1470   -0.2500
  band No.  band energies     occupation
    186       1.4411      2.00000
    187       1.4683      2.00000
    188       1.6060      2.00000
    189       1.6751      2.00000
    190       2.1230      2.00000
    191       4.1119      2.00000
    192       4.9965      0.00000
    193       5.1356      0.00000
    194       5.7580      0.00000
    195       6.1917      0.00000
    196       6.2522      0.00000
    197       6.3990      0.00000
```

The mean potential at the atoms differs from the perfect cell's so that −0.027 eV is added to each, and the perfect cell's highest filled level, 2.232 eV, is taken away. The shares are from VASP's projections on the atoms.

| Band | Level (eV) | Filling | Atoms spanned | Largest shares |
|---|---|---|---|---|
| 191 | 1.85 | 1.00 | 6.1 | Au59 33%, Tl60 20%, H1 11% |
| 192 | 2.74 | 0.00 | 41.5 | Sb49 5%, Sb47 5%, Sb53 4% |

VASP's potentials at the atoms were these, in eV.

```
       1 -33.4121       2 -76.5108       3 -75.5110       4 -75.8714       5 -75.5181
       6 -75.4076       7 -75.4098       8 -75.5317       9 -75.7983      10 -75.6720
      11 -75.5640      12 -75.4394      13 -75.3336      14 -75.4817      15 -75.6409
      16 -75.4095      17 -75.5504      18 -75.7166      19 -75.5052      20 -75.5697
      21 -75.5967      22 -75.4204      23 -76.4150      24 -75.6316      25 -75.5246
      26 -75.6525      27 -76.1752      28 -75.5256      29 -75.5069      30 -75.5304
      31 -75.5246      32 -75.6594      33 -75.5026      34 -75.5902      35 -75.4580
      36 -75.4270      37 -76.0850      38 -12.7743      39 -12.7629      40 -12.9829
      41 -12.5623      42 -12.8909      43 -12.7596      44 -12.5034      45 -12.7973
      46 -95.5394      47 -95.7993      48 -95.5320      49 -95.7430      50 -95.5811
      51 -95.6205      52 -95.7311      53 -95.6330      54 -95.7514      55 -95.7219
      56 -95.6026      57 -95.7629      58 -74.6284      59 -74.1299      60 -90.6706
      61 -91.0498
```

The point-charge model gives +0.245 eV for the images. Beyond 4.64 Å the 34 far atoms' potentials differ from the model's by −0.136 V, with a scatter of 0.101 V. So E_corr = 0.245 − (−1)(−0.136) = +0.109 eV.

E_defect − E_perfect = −861.4120 − (−864.1712) = 2.759 eV.

With the second sampling of k the same atoms gave this.

```
   1 F= -.86141283E+03 E0= -.86141283E+03  d E =-.217683E-11
```

There the difference is −861.4128 − (−864.1847) = 2.772 eV. The error bar is √(0.013² + 0.101² + 0.003²), which is rounded to 0.10 eV.

Against the pure elements, with E_F = 0, E_f = 2.759 + (0.109) − (−3.410) + (−1)(1.845) = 4.43 ± 0.10 eV. It becomes 4.43 − (−1.23) = 5.67 eV when fixed by the rival phases. The first start shown for this charge has a formation energy lower by 1.315 eV, and that one counts.

##### Its transition levels

Its lowest states cross where E_F = (3.12 − (−1.54))/2 = 2.33 eV, from +1 to −1.

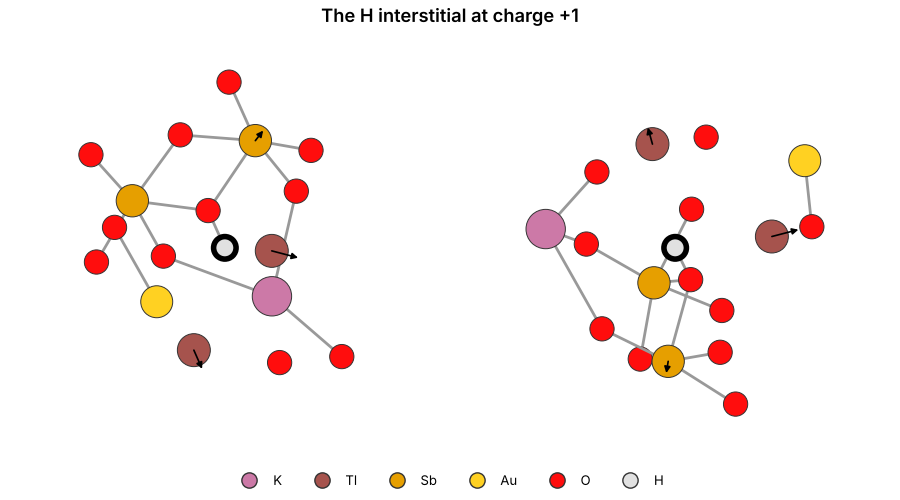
The relaxed atoms within 4.0 Å of the H interstitial at charge +1, in two views. The defect's own atom has a thick black ring. An arrow starts at an atom's new place and shows the move that brought it there, 3 times enlarged, where that is over 0.1 Å.

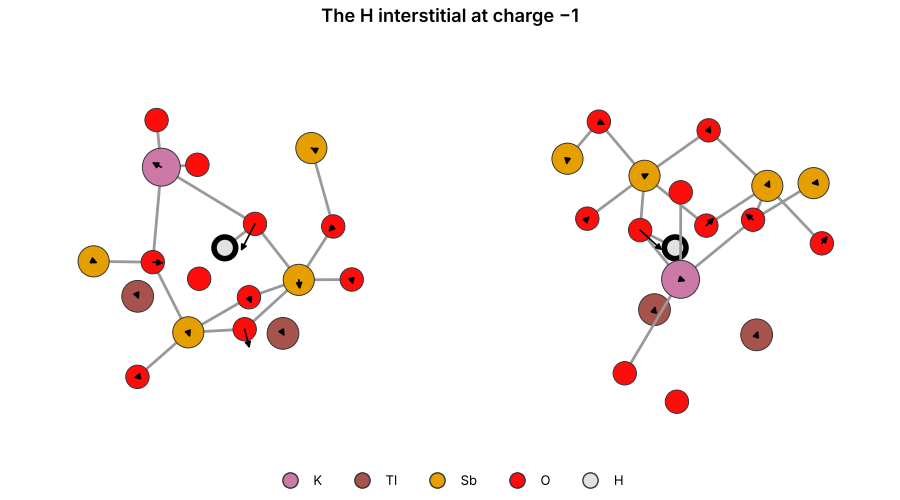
The relaxed atoms within 4.2 Å of the H interstitial at charge −1, in two views. The defect's own atom has a thick black ring. An arrow starts at an atom's new place and shows the move that brought it there, at true scale, where that is over 0.1 Å.

### All the dopants' energies

| Dopant | Charge | fixed by the rival phases (eV) | Error bar (eV) |
|---|---|---|---|
| Ti-on-Sb substitute | −1 | 2.14 | 0.04 |
| Ba-on-Au substitute | +1 | −2.48 | 0.10 |
| W-on-Sb substitute | +1 | −0.44 | 0.08 |
| W-on-Sb substitute | 0 | 1.53 | 0.01 |
| W-on-Sb substitute | −1 | 4.05 | 0.16 |
| Ba-on-K substitute | +1 | −2.86 | 0.07 |
| N-on-O substitute | +1 | 2.64 | 0.07 |
| N-on-O substitute | 0 | 2.97 | 0.01 |
| N-on-O substitute | −1 | 4.23 | 0.05 |
| F-on-O substitute | +1 | −0.43 | 0.09 |
| F-on-O substitute | 0 | 2.00 | 0.01 |
| F-on-O substitute | −1 | 4.47 | 0.15 |
| H interstitial | +1 | −0.31 | 0.06 |
| H interstitial | −1 | 4.35 | 0.15 |

These are for a Fermi level at the valence band's top. A value that stays negative at the crystal's own Fermi level means that the dopant would alloy with it, or form a compound that wasn't counted.

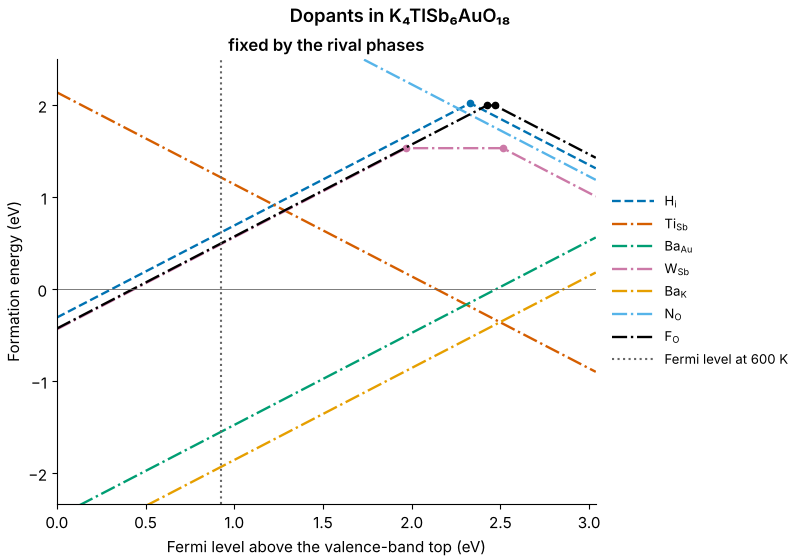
Each dopant's formation energy against the Fermi level, in the lowest of the charge states that gave an energy, at the chemical potentials that the neighbouring phases fix. A line's slope is the charge, and a dot is a transition level. Each dopant is as rich as its element and the binaries that were calculated allow, and its subscript is the site that it takes, or i between the sites. The dotted line is the Fermi level at which the undoped crystal is neutral at 600 K. Lines above 2.5 eV or below −2.3 eV are cut off.

| Dopant | Transition levels (eV above the valence band's top) |
|---|---|
| Ti-on-Sb substitute | −1 throughout, of the charges tried |
| Ba-on-Au substitute | +1 throughout, of the charges tried |
| W-on-Sb substitute | (+1/0) at 1.97 ± 0.07; (0/−1) at 2.51 ± 0.16 |
| Ba-on-K substitute | +1 throughout, of the charges tried |
| N-on-O substitute | (+1/0) at 0.33 ± 0.07; (0/−1) at 1.25 ± 0.05; at +1 a hole is mainly on a host Tl |
| F-on-O substitute | (+1/0) at 2.42 ± 0.09; (0/−1) at 2.47 ± 0.15; at 0 the electron is mainly on a host Sb |
| H interstitial | (+1/−1) at 2.33 ± 0.08; at −1 an electron is mainly on a host Sb |

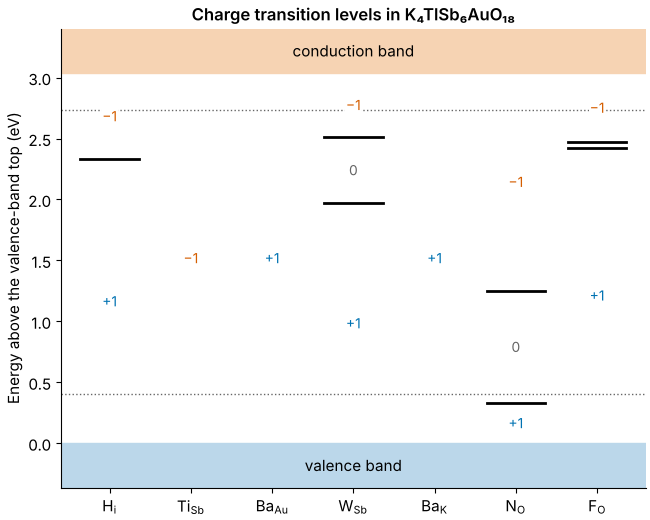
Each dopant's transition levels in the gap, as black bars, with the charge that it takes for a Fermi level between them. Only some charges were tried, so a level can be missing, most of all for a dear defect. One without a bar keeps one of those charges across the gap, and a range too narrow for a label has none. The band edges are HSE06's, and the dotted lines are those of r²SCAN+rVV10.

### What doping would give

For each dopant the neutrality of the crystal was solved again, with 1.0×10¹⁸ of its atoms per cm³ put in whether or not they would dissolve. The native defects reach equilibrium with them at 600 K, and all are then frozen and cooled to 300 K. Where native defects are cheap they take up a dopant's charge, and the carriers stay near the undoped crystal's, which has 1.2×10¹³ holes and under 1 electrons per cm³ when fixed by the rival phases.

| Dopant | Condition | Fermi level at 600 K (eV) | Commonest native defect (cm⁻³) | Fermi level at 300 K (eV) | Free holes (cm⁻³) | Free electrons (cm⁻³) | Self-trapped carriers (cm⁻³) | The sought free carrier, middle 68% of 150 draws from the error bars |
|---|---|---|---|---|---|---|---|---|
| Ti-on-Sb substitute | fixed by the rival phases | 0.93 | K-on-Tl antisite, 9.7×10²⁰ | 0.49 | 1.2×10¹³ | under 1 | under 1 | holes, 1.9×10¹¹ to 1.1×10¹⁴ |
| Ba-on-Au substitute | fixed by the rival phases | 0.93 | K-on-Tl antisite, 9.7×10²⁰ | 0.49 | 1.2×10¹³ | under 1 | under 1 | electrons, under 1 |
| W-on-Sb substitute | fixed by the rival phases | 0.93 | K-on-Tl antisite, 9.7×10²⁰ | 0.49 | 1.2×10¹³ | under 1 | under 1 | electrons, under 1 |
| Ba-on-K substitute | fixed by the rival phases | 0.93 | K-on-Tl antisite, 9.7×10²⁰ | 0.49 | 1.2×10¹³ | under 1 | under 1 | electrons, under 1 |
| N-on-O substitute | fixed by the rival phases | 0.93 | K-on-Tl antisite, 9.7×10²⁰ | 1.09 | 1.2×10³ | under 1 | under 1 | holes, 3.4×10² to 1.2×10⁴ |
| F-on-O substitute | fixed by the rival phases | 0.93 | K-on-Tl antisite, 9.7×10²⁰ | 0.49 | 1.2×10¹³ | under 1 | under 1 | electrons, under 1 |
| H interstitial | fixed by the rival phases | 0.93 | K-on-Tl antisite, 9.7×10²⁰ | 0.49 | 1.2×10¹³ | under 1 | under 1 | electrons, under 1 |

### Limits

Each dopant was tried on one site, from one start for each charge, or from two spin states for a second carrier on an anion or in a d shell, and all of hydrogen's charges started from its neutral structure, and −1 was also started in the void furthest from the anions, where it may have bonded to a cation. One that would rather sit elsewhere, or pair with a native defect, could compensate itself, and that wasn't tested. The error bars leave out the cell's size and the functional.
